# Simulated properties of KV12Ag2Au9O36, polymorph S529

The nominal charges in KV12Ag2Au9O36 are K +1, V +5, Ag +1, Au +1 and O -2. A structure search gave the polymorphs and their orderings their names. “The learned potential” is the interatomic potential of that search. These logs supplement a report on the compound, whose other calculations supply the inputs that aren't derived here.

S529, an ordered state, as partly relaxed in r²SCAN+rVV10 with no U, in fractional coordinates:
P1; a 8.475, b 9.573, c 13.461, α 70.4, β 89.4, γ 63.8
K 0.478 0.381 0.811
V 0.012 0.182 0.189
V 0.961 0.865 0.367
V 0.197 0.801 0.799
V 0.825 0.153 0.655
V 0.671 0.862 0.851
V 0.655 0.515 0.009
V 0.857 0.488 0.486
V 0.490 0.813 0.303
V 0.333 0.532 0.530
V 0.298 0.192 0.694
V 0.529 0.146 0.137
V 0.155 0.477 0.977
Ag 0.611 0.694 0.654
Ag 0.735 0.428 0.287
Au 0.358 0.007 0.495
Au 0.706 0.013 0.515
Au 0.036 0.672 0.173
Au 0.108 0.339 0.337
Au 0.396 0.656 0.153
Au 0.462 0.335 0.336
Au 0.794 0.994 0.995
Au 0.040 0.329 0.842
Au 0.151 0.984 0.995
O 0.091 0.088 0.104
O 0.166 0.229 0.227
O 0.675 0.439 0.918
O 0.969 0.058 0.306
O 0.380 0.738 0.749
O 0.813 0.373 0.134
O 0.024 0.958 0.693
O 0.762 0.902 0.407
O 0.176 0.610 0.858
O 0.224 0.875 0.890
O 0.652 0.122 0.623
O 0.099 0.561 0.069
O 0.722 0.782 0.759
O 0.847 0.886 0.886
O 0.313 0.103 0.606
O 0.645 0.716 0.964
O 0.060 0.447 0.446
O 0.468 0.059 0.806
O 0.689 0.623 0.367
O 0.455 0.540 0.048
O 0.843 0.301 0.536
O 0.838 0.574 0.574
O 0.339 0.767 0.261
O 0.773 0.228 0.748
O 0.415 0.450 0.438
O 0.481 0.565 0.581
O 0.969 0.781 0.277
O 0.296 0.389 0.641
O 0.729 0.113 0.098
O 0.135 0.729 0.475
O 0.359 0.284 0.023
O 0.098 0.226 0.732
O 0.528 0.950 0.191
O 0.513 0.226 0.230
O 0.988 0.437 0.952
O 0.400 0.900 0.389
K has 7 O at 2.57–3.01 Å; V has 4 O at 1.60–1.84 Å; Ag has 2 or 4 O at 2.24–2.40 Å; Au has 2 O at 1.95–2.02 Å.
By those neighbours, no two K share an anion; the V polyhedra share corners with one another and form chains; no two Ag share an anion; no two Au share an anion. All the bonds between cations and anions together form a three-dimensional network.

A calculation below may use another cell or other axes, or relax the structure again.

## Charges and bonding of KV12Ag2Au9O36 in polymorph S529

It is one ordered structure, in space group P1.

Bader's analysis divides space at the surfaces across which the electron density has no gradient, so that each nucleus has a basin. The basins were found in the density of all electrons, rebuilt from the projector-augmented waves, with the weights of Yu and Trinkle in critic2. The smooth valence density was then added up in them, since a grid can't resolve the cusps at the nuclei.

The cell has 60 atoms, and these vectors in Å, which fix the axes x, y and z and all fractional coordinates: a₁ = (8.4751, -0.0098, 0.0168); a₂ = (-4.2377, 8.5935, -0.0213); a₃ = (-0.1721, -4.9333, 12.5235). The density is that of r²SCAN+rVV10 in VASP at 600 eV, on a 3×2×2 mesh of k-points, and is tabulated on a grid of 128×144×200 points.

```
       N       E                     dE             d eps       ncg     rms          rms(c)
DAV:   1    -0.100216087391E+04   -0.10022E+04   -0.26069E+01 10392   0.497E+01    0.170E+01
DAV:   2    -0.100198964598E+04    0.17123E+00   -0.27912E+01 10280   0.685E+01    0.258E+01
DAV:   3    -0.996222900471E+03    0.57667E+01   -0.83992E+00  9408   0.484E+01    0.913E+00
DAV:   4    -0.996473601644E+03   -0.25070E+00   -0.17187E+00 10880   0.844E+00    0.103E+01
DAV:   5    -0.996484926686E+03   -0.11325E-01   -0.22774E-01 11080   0.308E+00    0.103E+01
DAV:   6    -0.996478764442E+03    0.61622E-02   -0.51868E-02 11072   0.122E+00    0.101E+01
DAV:   7    -0.996349612242E+03    0.12915E+00   -0.16500E-01 10760   0.596E+00    0.523E+00
DAV:   8    -0.996385330861E+03   -0.35719E-01   -0.27411E-01 10624   0.339E+00    0.501E+00
DAV:   9    -0.996394629340E+03   -0.92985E-02   -0.50670E-02 10736   0.214E+00    0.470E+00
DAV:  10    -0.996394518176E+03    0.11116E-03   -0.25919E-02 10344   0.143E+00    0.388E+00
DAV:  11    -0.996373526572E+03    0.20992E-01   -0.23121E-02 10528   0.142E+00    0.273E+00
DAV:  12    -0.996361682889E+03    0.11844E-01   -0.10708E-02 10832   0.823E-01    0.216E+00
DAV:  13    -0.996354036279E+03    0.76466E-02   -0.67165E-03 10320   0.674E-01    0.165E+00
DAV:  14    -0.996350203109E+03    0.38332E-02   -0.42694E-03 10608   0.365E-01    0.140E+00
DAV:  15    -0.996346563058E+03    0.36401E-02   -0.27229E-03 10208   0.276E-01    0.107E+00
DAV:  16    -0.996344006906E+03    0.25562E-02   -0.31035E-03 10784   0.284E-01    0.707E-01
DAV:  17    -0.996342543409E+03    0.14635E-02   -0.24143E-03 10272   0.317E-01    0.403E-01
DAV:  18    -0.996342209225E+03    0.33418E-03   -0.15693E-03 10312   0.206E-01    0.211E-01
DAV:  19    -0.996342259397E+03   -0.50172E-04   -0.30049E-04  8040   0.137E-01    0.231E-01
DAV:  20    -0.996342272897E+03   -0.13500E-04   -0.34033E-05  4504   0.494E-02
   1 F= -.99634227E+03 E0= -.99634227E+03  d E =-.605736E-11
```

This is critic2's table, with the atoms in order of atomic number. Volumes are in bohr³, each of 0.14818 Å³. The last column has the valence electrons in each basin, and the columns cp, ncp and mult, which label the sites, aren't used. Nor are Pop and Lap, the sums of the whole density and its Laplacian, which the cusps spoil.

```
* Integrated atomic properties
# Integrable properties 1 to 4
# Id   cp   ncp   Name  Z   mult     Volume            Pop             Lap          electrons
  1    1    1      O    8   --   9.50873286E+01  8.89755270E+00  2.55350276E-01  6.87969660E+00
  2    2    2      O    8   --   9.11371258E+01  8.86272544E+00  2.51488537E-01  6.89570475E+00
  3    3    3      O    8   --   1.07979206E+02  8.80096468E+00 -7.44521552E-02  6.83133882E+00
  4    4    4      O    8   --   1.10748314E+02  9.03571134E+00  4.46144392E+00  7.05143471E+00
  5    5    5      O    8   --   1.10041654E+02  8.92217761E+00  2.18700710E-01  6.89537312E+00
  6    6    6      O    8   --   9.31512852E+01  9.07718154E+00 -3.15062567E+00  7.07326852E+00
  7    7    7      O    8   --   1.21790905E+02  9.01798321E+00  7.71682632E+00  7.03760846E+00
  8    8    8      O    8   --   9.47176421E+01  8.89882689E+00  3.37481868E+00  6.89438392E+00
  9    9    9      O    8   --   1.13490126E+02  9.04321241E+00  9.22120976E+00  7.06050107E+00
  10   10   10     O    8   --   9.59720129E+01  8.93279212E+00  6.78543434E-01  6.91237903E+00
  11   11   11     O    8   --   9.06013237E+01  8.89810184E+00  5.85640712E+00  6.92337266E+00
  12   12   12     O    8   --   9.48420057E+01  8.85707406E+00  1.13886047E+00  6.87929595E+00
  13   13   13     O    8   --   1.11492278E+02  8.83190269E+00 -4.09065134E-01  6.84316781E+00
  14   14   14     O    8   --   9.24971392E+01  8.92701430E+00 -5.09798677E-01  6.91892881E+00
  15   15   15     O    8   --   9.55827734E+01  8.90549048E+00 -2.61525974E+00  6.88834872E+00
  16   16   16     O    8   --   1.15453502E+02  9.08576613E+00 -6.87009603E-01  7.04204215E+00
  17   17   17     O    8   --   9.29719159E+01  8.89185176E+00  1.82251295E+00  6.90986292E+00
  18   18   18     O    8   --   1.12426769E+02  9.04460488E+00  7.76950346E+00  7.06695814E+00
  19   19   19     O    8   --   9.71264257E+01  9.09404698E+00 -1.03524520E+00  7.08552937E+00
  20   20   20     O    8   --   9.05646374E+01  8.86978927E+00  1.19522904E+00  6.90321411E+00
  21   21   21     O    8   --   1.08839690E+02  9.06203374E+00 -1.82619398E+00  7.05356323E+00
  22   22   22     O    8   --   1.13002471E+02  8.83894916E+00 -3.35122247E+00  6.84477503E+00
  23   23   23     O    8   --   9.19393769E+01  8.86071469E+00 -1.22130436E-01  6.88038928E+00
  24   24   24     O    8   --   1.08360257E+02  8.81799886E+00 -1.99128551E+00  6.84224800E+00
  25   25   25     O    8   --   9.62196189E+01  8.89740568E+00  6.47388291E-01  6.91613927E+00
  26   26   26     O    8   --   1.08290317E+02  8.87504851E+00  1.06743178E+00  6.88306498E+00
  27   27   27     O    8   --   9.60152673E+01  8.86037260E+00  2.49220205E+00  6.88285283E+00
  28   28   28     O    8   --   1.10144711E+02  9.05622764E+00  5.84261355E-02  7.06661729E+00
  29   29   29     O    8   --   9.37216206E+01  8.87153968E+00  4.85990578E+00  6.89097862E+00
  30   30   30     O    8   --   1.27084479E+02  9.04895807E+00 -1.16588225E+00  7.03095861E+00
  31   31   31     O    8   --   1.10690434E+02  9.03329787E+00 -3.05813158E+00  7.06314130E+00
  32   32   32     O    8   --   8.93593441E+01  8.86738178E+00  6.88518315E-01  6.88138194E+00
  33   33   33     O    8   --   1.17701025E+02  9.05459760E+00 -4.97037773E-01  7.03494614E+00
  34   34   34     O    8   --   9.44022602E+01  8.87196686E+00 -1.19288699E+00  6.87917102E+00
  35   35   35     O    8   --   8.86179458E+01  8.87511485E+00  1.68453964E+00  6.90392521E+00
  36   36   36     O    8   --   9.53932078E+01  8.86161224E+00 -4.18224630E-01  6.87745650E+00
  37   37   37     K    19  --   1.25129746E+02  2.01552860E+01 -7.58281167E+00  8.12875127E+00
  38   38   38     V    23  --   5.12228708E+01  2.10915223E+01  2.05155324E+00  1.07780237E+01
  39   39   39     V    23  --   5.26824055E+01  2.00620899E+01  5.56073258E-01  1.07703872E+01
  40   40   40     V    23  --   5.32940126E+01  2.00995364E+01  4.64356807E+00  1.07709231E+01
  41   41   41     V    23  --   5.14515212E+01  2.25777909E+01 -8.01777214E+00  1.07837849E+01
  42   42   42     V    23  --   5.26265092E+01  2.41645311E+01 -9.07430967E+00  1.07923225E+01
  43   43   43     V    23  --   5.11311379E+01  2.09669604E+01 -1.24739882E+00  1.07873724E+01
  44   44   44     V    23  --   5.19536096E+01  2.03019692E+01 -5.88811636E-01  1.07983813E+01
  45   45   45     V    23  --   5.24956982E+01  2.01673463E+01  9.57803679E-01  1.07762943E+01
  46   46   46     V    23  --   5.31868315E+01  2.08894983E+01 -4.50558905E-01  1.07696028E+01
  47   47   47     V    23  --   5.14455798E+01  2.01962831E+01 -2.29004756E+00  1.07701853E+01
  48   48   48     V    23  --   5.22256025E+01  2.00111957E+01 -2.10274317E+00  1.07679479E+01
  49   49   49     V    23  --   5.12304564E+01  2.01915035E+01  7.37896272E-01  1.07719361E+01
  50   50   50     Ag   47  --   1.28432768E+02  4.71359421E+01  2.62688500E+00  1.81977418E+01
  51   51   51     Ag   47  --   1.37947564E+02  4.49135709E+01  4.70524805E-01  1.84092546E+01
  52   52   52     Au   79  --   1.63665969E+02  8.35610113E+01 -5.10974504E+00  1.83763726E+01
  53   53   53     Au   79  --   1.76497706E+02  8.80569356E+01  3.22227572E+00  1.84827386E+01
  54   54   54     Au   79  --   1.59601716E+02  7.30829896E+01 -9.55234438E-01  1.83833947E+01
  55   55   55     Au   79  --   1.46922273E+02  7.71538198E+01  3.13527772E-01  1.85160813E+01
  56   56   56     Au   79  --   1.47902667E+02  7.32340581E+01 -8.58976165E-01  1.85037322E+01
  57   57   57     Au   79  --   1.40895965E+02  7.80209416E+01 -2.64387630E+00  1.84071402E+01
  58   58   58     Au   79  --   1.74027183E+02  8.40656147E+01 -1.87229004E+01  1.85015242E+01
  59   59   59     Au   79  --   1.83298027E+02  7.38399785E+01 -2.68018828E+00  1.84485494E+01
  60   60   60     Au   79  --   1.61477346E+02  7.49899140E+01  1.33904116E+01  1.83835401E+01
------------------------------------------------------------------------------------------------
  Sum                            6.14820156E+03  1.39057828E+03  6.80255852E-11  5.90000001E+02
```

critic2 took 17.5 s, reading the grids included, with 16 threads (AMD EPYC).

The basins hold 590.000 of the cell's 590 valence electrons, and fill 911.07 of its 911.07 Å³. An atom's charge is the valence count that the calculation gives it, less the electrons N in its basin. Its radius is that of a sphere of the basin's volume.

| Site | Atoms | Fractional position | Valence | N | Charge (e) | Volume (Å³) | Radius (Å) |
| --- | --- | --- | --- | --- | --- | --- | --- |
| K | 1 | 0.141 0.619 0.811 | 9 | 8.129 | +0.871 | 18.54 | 1.64 |
| V1 | 1 | 0.806 0.818 0.189 | 13 | 10.778 | +2.222 | 7.59 | 1.22 |
| V2 | 1 | 0.175 0.135 0.367 | 13 | 10.770 | +2.230 | 7.81 | 1.23 |
| V3 | 1 | 0.002 0.199 0.799 | 13 | 10.771 | +2.229 | 7.90 | 1.24 |
| V4 | 1 | 0.021 0.847 0.655 | 13 | 10.784 | +2.216 | 7.62 | 1.22 |
| V5 | 1 | 0.468 0.138 0.851 | 13 | 10.792 | +2.208 | 7.80 | 1.23 |
| V6 | 1 | 0.830 0.485 0.009 | 13 | 10.787 | +2.213 | 7.58 | 1.22 |
| V7 | 1 | 0.654 0.512 0.486 | 13 | 10.798 | +2.202 | 7.70 | 1.22 |
| V8 | 1 | 0.697 0.187 0.303 | 13 | 10.776 | +2.224 | 7.78 | 1.23 |
| V9 | 1 | 0.135 0.468 0.530 | 13 | 10.770 | +2.230 | 7.88 | 1.23 |
| V10 | 1 | 0.510 0.808 0.694 | 13 | 10.770 | +2.230 | 7.62 | 1.22 |
| V11 | 1 | 0.324 0.854 0.137 | 13 | 10.768 | +2.232 | 7.74 | 1.23 |
| V12 | 1 | 0.368 0.523 0.977 | 13 | 10.772 | +2.228 | 7.59 | 1.22 |
| Ag1 | 1 | 0.695 0.306 0.654 | 19 | 18.198 | +0.802 | 19.03 | 1.66 |
| Ag2 | 1 | 0.837 0.572 0.287 | 19 | 18.409 | +0.591 | 20.44 | 1.70 |
| Au1 | 1 | 0.635 0.993 0.495 | 19 | 18.376 | +0.624 | 24.25 | 1.80 |
| Au2 | 1 | 0.281 0.987 0.515 | 19 | 18.483 | +0.517 | 26.15 | 1.84 |
| Au3 | 1 | 0.292 0.328 0.173 | 19 | 18.383 | +0.617 | 23.65 | 1.78 |
| Au4 | 1 | 0.553 0.661 0.337 | 19 | 18.516 | +0.484 | 21.77 | 1.73 |
| Au5 | 1 | 0.948 0.344 0.153 | 19 | 18.504 | +0.496 | 21.92 | 1.74 |
| Au6 | 1 | 0.203 0.665 0.336 | 19 | 18.407 | +0.593 | 20.88 | 1.71 |
| Au7 | 1 | 0.212 0.006 0.995 | 19 | 18.502 | +0.498 | 25.79 | 1.83 |
| Au8 | 1 | 0.630 0.671 0.842 | 19 | 18.448 | +0.552 | 27.16 | 1.86 |
| Au9 | 1 | 0.865 0.016 0.995 | 19 | 18.384 | +0.616 | 23.93 | 1.79 |
| O1 | 1 | 0.820 0.912 0.104 | 6 | 6.880 | -0.880 | 14.09 | 1.50 |
| O2 | 1 | 0.605 0.771 0.227 | 6 | 6.896 | -0.896 | 13.51 | 1.48 |
| O3 | 1 | 0.886 0.561 0.918 | 6 | 6.831 | -0.831 | 16.00 | 1.56 |
| O4 | 1 | 0.974 0.942 0.306 | 6 | 7.051 | -1.051 | 16.41 | 1.58 |
| O5 | 1 | 0.882 0.262 0.749 | 6 | 6.895 | -0.895 | 16.31 | 1.57 |
| O6 | 1 | 0.813 0.627 0.134 | 6 | 7.073 | -1.073 | 13.80 | 1.49 |
| O7 | 1 | 0.017 0.042 0.693 | 6 | 7.038 | -1.038 | 18.05 | 1.63 |
| O8 | 1 | 0.336 0.098 0.407 | 6 | 6.894 | -0.894 | 14.04 | 1.50 |
| O9 | 1 | 0.214 0.390 0.858 | 6 | 7.061 | -1.061 | 16.82 | 1.59 |
| O10 | 1 | 0.901 0.125 0.890 | 6 | 6.912 | -0.912 | 14.22 | 1.50 |
| O11 | 1 | 0.226 0.878 0.623 | 6 | 6.923 | -0.923 | 13.43 | 1.47 |
| O12 | 1 | 0.340 0.439 0.069 | 6 | 6.879 | -0.879 | 14.05 | 1.50 |
| O13 | 1 | 0.496 0.218 0.759 | 6 | 6.843 | -0.843 | 16.52 | 1.58 |
| O14 | 1 | 0.267 0.114 0.886 | 6 | 6.919 | -0.919 | 13.71 | 1.48 |
| O15 | 1 | 0.584 0.897 0.606 | 6 | 6.888 | -0.888 | 14.16 | 1.50 |
| O16 | 1 | 0.638 0.284 0.964 | 6 | 7.042 | -1.042 | 17.11 | 1.60 |
| O17 | 1 | 0.493 0.553 0.446 | 6 | 6.910 | -0.910 | 13.78 | 1.49 |
| O18 | 1 | 0.473 0.941 0.806 | 6 | 7.067 | -1.067 | 16.66 | 1.58 |
| O19 | 1 | 0.689 0.377 0.367 | 6 | 7.085 | -1.085 | 14.39 | 1.51 |
| O20 | 1 | 0.005 0.460 0.048 | 6 | 6.903 | -0.903 | 13.42 | 1.47 |
| O21 | 1 | 0.857 0.700 0.536 | 6 | 7.054 | -1.054 | 16.13 | 1.57 |
| O22 | 1 | 0.588 0.426 0.574 | 6 | 6.845 | -0.845 | 16.75 | 1.59 |
| O23 | 1 | 0.894 0.233 0.261 | 6 | 6.880 | -0.880 | 13.62 | 1.48 |
| O24 | 1 | 0.999 0.772 0.748 | 6 | 6.842 | -0.842 | 16.06 | 1.57 |
| O25 | 1 | 0.135 0.550 0.438 | 6 | 6.916 | -0.916 | 14.26 | 1.50 |
| O26 | 1 | 0.954 0.435 0.581 | 6 | 6.883 | -0.883 | 16.05 | 1.56 |
| O27 | 1 | 0.250 0.219 0.277 | 6 | 6.883 | -0.883 | 14.23 | 1.50 |
| O28 | 1 | 0.315 0.611 0.641 | 6 | 7.067 | -1.067 | 16.32 | 1.57 |
| O29 | 1 | 0.158 0.887 0.098 | 6 | 6.891 | -0.891 | 13.89 | 1.49 |
| O30 | 1 | 0.136 0.271 0.475 | 6 | 7.031 | -1.031 | 18.83 | 1.65 |
| O31 | 1 | 0.357 0.716 0.023 | 6 | 7.063 | -1.063 | 16.40 | 1.58 |
| O32 | 1 | 0.675 0.774 0.732 | 6 | 6.881 | -0.881 | 13.24 | 1.47 |
| O33 | 1 | 0.522 0.050 0.191 | 6 | 7.035 | -1.035 | 17.44 | 1.61 |
| O34 | 1 | 0.261 0.774 0.230 | 6 | 6.879 | -0.879 | 13.99 | 1.49 |
| O35 | 1 | 0.576 0.563 0.952 | 6 | 6.904 | -0.904 | 13.13 | 1.46 |
| O36 | 1 | 0.700 0.100 0.389 | 6 | 6.878 | -0.878 | 14.14 | 1.50 |

For an error bar the charges were found again in r²SCAN with lighter settings: 500 eV, a 2×2×1 mesh, a grid of 100×120×160 points and no rVV10.

```
* Integrated atomic properties
# Integrable properties 1 to 4
# Id   cp   ncp   Name  Z   mult     Volume            Pop             Lap          electrons
  1    1    1      O    8   --   9.51425858E+01  8.83614785E+00  2.03377452E-01  6.87493835E+00
  2    2    2      O    8   --   9.09948198E+01  8.83057889E+00  2.47873574E-01  6.89114333E+00
  3    3    3      O    8   --   1.07904606E+02  8.79284017E+00 -5.42588645E-01  6.82552675E+00
  4    4    4      O    8   --   1.10626207E+02  9.07284499E+00 -4.02106206E+00  7.04509294E+00
  5    5    5      O    8   --   1.10051569E+02  8.86946568E+00  1.87311884E+00  6.89108501E+00
  6    6    6      O    8   --   9.29724122E+01  9.03666232E+00 -4.94395804E+00  7.06797148E+00
  7    7    7      O    8   --   1.21580889E+02  9.08321940E+00 -2.15276175E+00  7.03104456E+00
  8    8    8      O    8   --   9.47176422E+01  8.90151114E+00  1.48901857E+00  6.89037604E+00
  9    9    9      O    8   --   1.13273130E+02  8.98618924E+00  1.07383025E+00  7.05388690E+00
  10   10   10     O    8   --   9.58387724E+01  8.89647551E+00  1.08913499E+00  6.90732850E+00
  11   11   11     O    8   --   9.04592120E+01  8.85615687E+00 -7.06963666E-01  6.91904206E+00
  12   12   12     O    8   --   9.49151207E+01  8.92541778E+00 -1.83854745E-01  6.87502503E+00
  13   13   13     O    8   --   1.11477522E+02  8.75858665E+00 -1.24898352E+01  6.83841549E+00
  14   14   14     O    8   --   9.24184590E+01  8.92845919E+00 -3.09799927E+00  6.91497371E+00
  15   15   15     O    8   --   9.57036889E+01  8.84934469E+00 -6.05172623E+00  6.88396496E+00
  16   16   16     O    8   --   1.15169289E+02  9.07862031E+00 -1.12665424E+00  7.03503748E+00
  17   17   17     O    8   --   9.28821019E+01  8.86844821E+00  3.20327737E+00  6.90573359E+00
  18   18   18     O    8   --   1.12375493E+02  9.07883331E+00  7.70912049E+00  7.06120809E+00
  19   19   19     O    8   --   9.71055994E+01  9.03824611E+00  2.19690919E+00  7.08069020E+00
  20   20   20     O    8   --   9.04605114E+01  8.82770117E+00 -1.16724637E+00  6.89902370E+00
  21   21   21     O    8   --   1.08512767E+02  9.02005172E+00  3.15829792E+00  7.04669865E+00
  22   22   22     O    8   --   1.13363856E+02  8.87067538E+00 -2.29672349E-02  6.84021961E+00
  23   23   23     O    8   --   9.18585265E+01  8.83938506E+00  1.01187921E+00  6.87607629E+00
  24   24   24     O    8   --   1.08337570E+02  8.82915980E+00  8.33937859E-01  6.83679393E+00
  25   25   25     O    8   --   9.62060113E+01  8.88871431E+00  7.35246573E-01  6.91181990E+00
  26   26   26     O    8   --   1.08054685E+02  8.88249682E+00 -8.83835341E-01  6.87806869E+00
  27   27   27     O    8   --   9.59469798E+01  8.90843443E+00  1.40730498E+00  6.87766083E+00
  28   28   28     O    8   --   1.09638897E+02  8.98935646E+00  4.81457372E-01  7.05981914E+00
  29   29   29     O    8   --   9.36212523E+01  8.86259556E+00 -2.87597352E-01  6.88651117E+00
  30   30   30     O    8   --   1.27234297E+02  9.00706252E+00 -5.48180478E-01  7.02426090E+00
  31   31   31     O    8   --   1.10524514E+02  9.03359656E+00  1.28295319E+00  7.05706394E+00
  32   32   32     O    8   --   8.91543584E+01  8.85834440E+00 -3.89851995E+01  6.87631659E+00
  33   33   33     O    8   --   1.17309172E+02  8.98959269E+00 -1.09416615E+00  7.02786179E+00
  34   34   34     O    8   --   9.44504038E+01  9.01048022E+00 -1.31221449E+00  6.87471066E+00
  35   35   35     O    8   --   8.84428881E+01  8.83572600E+00  7.10292851E-01  6.89920149E+00
  36   36   36     O    8   --   9.52979882E+01  8.93871091E+00  2.89662195E+00  6.87212502E+00
  37   37   37     K    19  --   1.25121422E+02  1.76836787E+01  4.11634236E+00  8.12716546E+00
  38   38   38     V    23  --   5.16196507E+01  1.97462081E+01 -1.53672025E-01  1.07958361E+01
  39   39   39     V    23  --   5.30913019E+01  1.97742158E+01 -4.32799690E-01  1.07881697E+01
  40   40   40     V    23  --   5.37726483E+01  2.11562619E+01 -1.41746997E-01  1.07886924E+01
  41   41   41     V    23  --   5.18304383E+01  2.01543615E+01  6.24324739E+00  1.08008645E+01
  42   42   42     V    23  --   5.30401767E+01  2.06757185E+01  1.25704203E+00  1.08095094E+01
  43   43   43     V    23  --   5.15334663E+01  2.01418827E+01  1.94241655E+00  1.08044947E+01
  44   44   44     V    23  --   5.23414554E+01  1.99266233E+01  5.53751448E-02  1.08158000E+01
  45   45   45     V    23  --   5.29137504E+01  1.95908815E+01 -7.17393849E-01  1.07941143E+01
  46   46   46     V    23  --   5.35845548E+01  1.99733825E+01 -4.82544223E-01  1.07870056E+01
  47   47   47     V    23  --   5.18588932E+01  4.28558145E+01  4.26077848E+01  1.07884964E+01
  48   48   48     V    23  --   5.26642128E+01  1.99337182E+01  7.47986471E-01  1.07856787E+01
  49   49   49     V    23  --   5.16065087E+01  1.99509249E+01 -1.49587157E+00  1.07895583E+01
  50   50   50     Ag   47  --   1.28432091E+02  4.40479598E+01  9.25468888E-01  1.81937784E+01
  51   51   51     Ag   47  --   1.37676344E+02  4.52821209E+01  6.05976827E-01  1.84048955E+01
  52   52   52     Au   79  --   1.63578556E+02  7.46428233E+01 -5.49891617E-01  1.83750559E+01
  53   53   53     Au   79  --   1.76076063E+02  7.52461583E+01 -2.24951114E+00  1.84808857E+01
  54   54   54     Au   79  --   1.59564775E+02  7.18231897E+01 -2.53385724E+00  1.83822663E+01
  55   55   55     Au   79  --   1.46807737E+02  7.79571221E+01  8.60095942E+00  1.85142715E+01
  56   56   56     Au   79  --   1.47944319E+02  7.20693614E+01  2.99911079E+00  1.85021910E+01
  57   57   57     Au   79  --   1.40724510E+02  7.28184310E+01 -7.02243583E+00  1.84059101E+01
  58   58   58     Au   79  --   1.73950886E+02  7.41850173E+01  6.08573475E+00  1.84997508E+01
  59   59   59     Au   79  --   1.83025206E+02  7.36615032E+01 -7.13761288E+00  1.84467902E+01
  60   60   60     Au   79  --   1.61418794E+02  7.18856702E+01 -5.25495026E+00  1.83821066E+01
------------------------------------------------------------------------------------------------
  Sum                            6.14820156E+03  1.35646316E+03  1.02531317E-11  5.90000004E+02
```

critic2 took 8.1 s, reading the grids included, with 16 threads (Intel(R) Xeon(R) Processor @ 2.80GHz).

Then they were found with those settings in the hybrid HSE06.

```
       N       E                     dE             d eps       ncg     rms          rms(c)
DAV:   1    -0.518570098465E+03   -0.51857E+03   -0.11454E+01  5208   0.334E+01    0.146E+01
DAV:   2    -0.517833651411E+03    0.73645E+00   -0.18852E+00  5232   0.142E+01    0.105E+01
DAV:   3    -0.517981963558E+03   -0.14831E+00   -0.95840E-01  5376   0.695E+00    0.822E+00
DAV:   4    -0.517948493339E+03    0.33470E-01   -0.17819E-01  4448   0.394E+00    0.655E+00
DAV:   5    -0.517951746710E+03   -0.32534E-02   -0.11455E-01  4704   0.188E+00    0.513E+00
DAV:   6    -0.517954277454E+03   -0.25307E-02   -0.20457E-02  3960   0.127E+00    0.406E+00
DAV:   7    -0.517952776343E+03    0.15011E-02   -0.30807E-03  2248   0.729E-01    0.314E+00
DAV:   8    -0.517952883161E+03   -0.10682E-03   -0.19378E-03  2016   0.480E-01    0.255E+00
DAV:   9    -0.517952696128E+03    0.18703E-03   -0.16032E-03  1952   0.342E-01    0.192E+00
DAV:  10    -0.517952727265E+03   -0.31138E-04   -0.14008E-03  1952   0.359E-01    0.147E+00
DAV:  11    -0.517952776539E+03   -0.49274E-04   -0.10148E-03  1880   0.292E-01    0.111E+00
DAV:  12    -0.517952843453E+03   -0.66914E-04   -0.90861E-04  1808   0.299E-01    0.838E-01
DAV:  13    -0.517952916432E+03   -0.72979E-04   -0.77414E-04  1736   0.250E-01    0.640E-01
DAV:  14    -0.517952988047E+03   -0.71615E-04   -0.68107E-04  1712   0.256E-01
   1 F= -.51795299E+03 E0= -.51795299E+03  d E =-.782424E-25
```

```
* Integrated atomic properties
# Integrable properties 1 to 4
# Id   cp   ncp   Name  Z   mult     Volume            Pop             Lap          electrons
  1    1    1      O    8   --   9.53986272E+01  8.85542025E+00  1.98372990E-01  6.89266335E+00
  2    2    2      O    8   --   9.12586552E+01  8.85272495E+00  4.50721332E-01  6.91197215E+00
  3    3    3      O    8   --   1.08238959E+02  8.80802024E+00 -5.47081210E-01  6.84007852E+00
  4    4    4      O    8   --   1.11217423E+02  9.10403167E+00 -4.04005503E+00  7.07529432E+00
  5    5    5      O    8   --   1.10162008E+02  8.88348495E+00  1.73625985E+00  6.90416242E+00
  6    6    6      O    8   --   9.33063711E+01  9.06606461E+00 -5.02214988E+00  7.09656323E+00
  7    7    7      O    8   --   1.22259331E+02  9.11673981E+00 -2.26434942E+00  7.06367042E+00
  8    8    8      O    8   --   9.50323702E+01  8.92310161E+00  1.52994536E+00  6.91067391E+00
  9    9    9      O    8   --   1.13666470E+02  9.01666601E+00  1.06677258E+00  7.08330702E+00
  10   10   10     O    8   --   9.61393280E+01  8.91938281E+00  7.95824363E-01  6.92903456E+00
  11   11   11     O    8   --   9.07532274E+01  8.88165462E+00 -5.82113908E-01  6.94359594E+00
  12   12   12     O    8   --   9.52038004E+01  8.94543956E+00 -1.27446474E-01  6.89339437E+00
  13   13   13     O    8   --   1.11763938E+02  8.77143665E+00 -1.21622702E+01  6.85039269E+00
  14   14   14     O    8   --   9.27277564E+01  8.95353001E+00 -3.18164464E+00  6.93896396E+00
  15   15   15     O    8   --   9.59905369E+01  8.87008121E+00 -6.62638569E+00  6.90309946E+00
  16   16   16     O    8   --   1.15922164E+02  9.11151455E+00 -1.00470546E+00  7.06717897E+00
  17   17   17     O    8   --   9.32019727E+01  8.89314186E+00  3.09999516E+00  6.92926895E+00
  18   18   18     O    8   --   1.12905303E+02  9.11018911E+00  6.99836228E+00  7.09164451E+00
  19   19   19     O    8   --   9.74453380E+01  9.06718432E+00  1.82493933E+00  7.10873733E+00
  20   20   20     O    8   --   9.07649768E+01  8.85265989E+00 -1.05769086E+00  6.92315359E+00
  21   21   21     O    8   --   1.09139199E+02  9.05218406E+00  3.08112238E+00  7.07796158E+00
  22   22   22     O    8   --   1.13659093E+02  8.88346083E+00  5.14414270E-02  6.85171975E+00
  23   23   23     O    8   --   9.21429052E+01  8.85983445E+00  1.52888161E+00  6.89510766E+00
  24   24   24     O    8   --   1.08715285E+02  8.84541171E+00  1.16151307E+00  6.85259141E+00
  25   25   25     O    8   --   9.65747738E+01  8.91198689E+00  8.72784946E-01  6.93410598E+00
  26   26   26     O    8   --   1.08102550E+02  8.89534708E+00 -8.98069156E-01  6.89010625E+00
  27   27   27     O    8   --   9.61850742E+01  8.92842622E+00  1.19922288E+00  6.89639920E+00
  28   28   28     O    8   --   1.09990287E+02  9.02053070E+00  3.95279999E-01  7.09000619E+00
  29   29   29     O    8   --   9.38848635E+01  8.88332439E+00 -1.67739207E-01  6.90587398E+00
  30   30   30     O    8   --   1.27900119E+02  9.03912615E+00 -4.78117030E-01  7.05550276E+00
  31   31   31     O    8   --   1.10982998E+02  9.06428783E+00  1.16326934E+00  7.08678888E+00
  32   32   32     O    8   --   8.93917493E+01  8.88068621E+00 -3.89413228E+01  6.89703017E+00
  33   33   33     O    8   --   1.17978310E+02  9.02079898E+00 -9.09713458E-01  7.05807877E+00
  34   34   34     O    8   --   9.47310200E+01  9.02996307E+00 -1.40271076E+00  6.89298490E+00
  35   35   35     O    8   --   8.86379060E+01  8.85836276E+00  7.39742199E-01  6.92009291E+00
  36   36   36     O    8   --   9.55235361E+01  8.95742718E+00  2.71246809E+00  6.88938047E+00
  37   37   37     K    19  --   1.25166895E+02  1.76804713E+01  4.24940135E+00  8.12481473E+00
  38   38   38     V    23  --   5.11607155E+01  1.96745755E+01 -1.48953974E-01  1.07266861E+01
  39   39   39     V    23  --   5.26005693E+01  1.97045689E+01 -3.79830322E-01  1.07205695E+01
  40   40   40     V    23  --   5.32773872E+01  2.10903073E+01  1.23074664E-02  1.07242305E+01
  41   41   41     V    23  --   5.14043960E+01  2.00902996E+01  6.34645745E+00  1.07377042E+01
  42   42   42     V    23  --   5.25808456E+01  2.06101237E+01  9.53816982E-01  1.07453141E+01
  43   43   43     V    23  --   5.11180259E+01  2.00770782E+01  1.98282799E+00  1.07410088E+01
  44   44   44     V    23  --   5.19080592E+01  1.98592659E+01  1.02303282E-01  1.07505942E+01
  45   45   45     V    23  --   5.24245431E+01  1.95193216E+01 -6.90001141E-01  1.07252168E+01
  46   46   46     V    23  --   5.30902802E+01  1.99070334E+01 -4.90345579E-01  1.07221219E+01
  47   47   47     V    23  --   5.13977773E+01  4.27872182E+01  4.31296442E+01  1.07200148E+01
  48   48   48     V    23  --   5.21789107E+01  1.98626959E+01  6.78715460E-01  1.07169789E+01
  49   49   49     V    23  --   5.11540251E+01  1.98797946E+01 -1.49728700E+00  1.07210539E+01
  50   50   50     Ag   47  --   1.28103215E+02  4.40682308E+01  1.20008536E+00  1.82149461E+01
  51   51   51     Ag   47  --   1.36735594E+02  4.52759168E+01  7.80927833E-01  1.83994910E+01
  52   52   52     Au   79  --   1.63010781E+02  7.46411183E+01 -8.08009553E-01  1.83747275E+01
  53   53   53     Au   79  --   1.75066830E+02  7.52390566E+01 -2.13135566E+00  1.84755286E+01
  54   54   54     Au   79  --   1.59317825E+02  7.18254652E+01 -2.85595742E+00  1.83859416E+01
  55   55   55     Au   79  --   1.46164566E+02  7.79459880E+01  9.07842121E+00  1.85046590E+01
  56   56   56     Au   79  --   1.47296819E+02  7.20616830E+01  2.90357679E+00  1.84957700E+01
  57   57   57     Au   79  --   1.40460575E+02  7.28160500E+01 -7.39474977E+00  1.84046621E+01
  58   58   58     Au   79  --   1.72858960E+02  7.41751144E+01  6.41960419E+00  1.84916111E+01
  59   59   59     Au   79  --   1.81817299E+02  7.36526575E+01 -7.08496666E+00  1.84396941E+01
  60   60   60     Au   79  --   1.61008440E+02  7.18884278E+01 -5.54998637E+00  1.83860844E+01
------------------------------------------------------------------------------------------------
  Sum                            6.14820156E+03  1.35646609E+03 -2.23776553E-11  5.90000004E+02
```

The error bar is the root of the sum of the squares of the two changes in each element's mean. It covers the settings and the choice between these two functionals, and not the choice of how to divide space.

| Element | First run (e) | Lighter settings (e) | HSE06 (e) | ± |
| --- | --- | --- | --- | --- |
| K | +0.871 | +0.873 | +0.875 | 0.003 |
| V | +2.222 | +2.204 | +2.271 | 0.069 |
| Ag | +0.696 | +0.701 | +0.693 | 0.009 |
| Au | +0.555 | +0.557 | +0.560 | 0.004 |
| O | -0.942 | -0.937 | -0.960 | 0.023 |

Hirshfeld's rule divides space otherwise. It shares the density at each point among the atoms in proportion to their free, neutral densities, and usually gives smaller charges. Here it was applied to the smooth valence density of the first run.

```
* Integrated atomic properties
# Integrable properties 1 to 4
# Id   cp   ncp   Name  Z   mult     Volume            Pop             Lap          electrons
  1    1    1      O    8   --   6.32835727E+01  8.28442446E+00 -1.56277363E+00  6.26650007E+00
  2    2    2      O    8   --   6.18065788E+01  8.23438339E+00 -1.63153238E+00  6.26762423E+00
  3    3    3      O    8   --   7.33926287E+01  8.26331824E+00 -1.39532157E+00  6.29536926E+00
  4    4    4      O    8   --   6.63255356E+01  8.28802165E+00 -1.93740484E+00  6.30661403E+00
  5    5    5      O    8   --   6.86330052E+01  8.31741527E+00 -1.57574490E+00  6.29261310E+00
  6    6    6      O    8   --   5.78195215E+01  8.30301030E+00 -2.00610352E+00  6.30188087E+00
  7    7    7      O    8   --   6.97995575E+01  8.27782015E+00 -1.90748287E+00  6.30053294E+00
  8    8    8      O    8   --   6.36147156E+01  8.27312055E+00 -1.60209361E+00  6.26880708E+00
  9    9    9      O    8   --   6.53429233E+01  8.28134169E+00 -1.99676776E+00  6.30186534E+00
  10   10   10     O    8   --   6.30349404E+01  8.29949382E+00 -1.61894609E+00  6.27910799E+00
  11   11   11     O    8   --   6.04626741E+01  8.23622564E+00 -1.72581084E+00  6.26177107E+00
  12   12   12     O    8   --   6.32067793E+01  8.24479264E+00 -1.55044698E+00  6.26690797E+00
  13   13   13     O    8   --   7.28705324E+01  8.26577873E+00 -1.42803913E+00  6.27880310E+00
  14   14   14     O    8   --   6.15311428E+01  8.26915235E+00 -1.69639624E+00  6.26136191E+00
  15   15   15     O    8   --   6.29244335E+01  8.28154687E+00 -1.58442750E+00  6.26431342E+00
  16   16   16     O    8   --   6.86759289E+01  8.34662277E+00 -1.90619425E+00  6.30590572E+00
  17   17   17     O    8   --   6.23250416E+01  8.25245504E+00 -1.66522509E+00  6.27068104E+00
  18   18   18     O    8   --   6.63319257E+01  8.27872430E+00 -1.97854017E+00  6.30426201E+00
  19   19   19     O    8   --   5.87793546E+01  8.30820709E+00 -2.03316204E+00  6.30250699E+00
  20   20   20     O    8   --   6.09929577E+01  8.22733734E+00 -1.67445018E+00  6.26104249E+00
  21   21   21     O    8   --   6.57484785E+01  8.31295830E+00 -1.94183001E+00  6.30735788E+00
  22   22   22     O    8   --   7.37791878E+01  8.27047075E+00 -1.44212076E+00  6.27792826E+00
  23   23   23     O    8   --   6.27434601E+01  8.24697521E+00 -1.57806783E+00  6.26684058E+00
  24   24   24     O    8   --   7.37849190E+01  8.27761398E+00 -1.38741770E+00  6.30352803E+00
  25   25   25     O    8   --   6.32205417E+01  8.26758105E+00 -1.59571011E+00  6.28624076E+00
  26   26   26     O    8   --   6.86502714E+01  8.27139616E+00 -1.58636342E+00  6.28129064E+00
  27   27   27     O    8   --   6.36239068E+01  8.24337730E+00 -1.55955703E+00  6.26562678E+00
  28   28   28     O    8   --   6.42622822E+01  8.29144525E+00 -2.00597949E+00  6.30507311E+00
  29   29   29     O    8   --   6.26470000E+01  8.23442421E+00 -1.64785431E+00  6.25416303E+00
  30   30   30     O    8   --   7.11170513E+01  8.30855631E+00 -1.92673384E+00  6.29353298E+00
  31   31   31     O    8   --   6.56196774E+01  8.26873750E+00 -1.99920007E+00  6.30174608E+00
  32   32   32     O    8   --   6.08301923E+01  8.23243655E+00 -1.64688269E+00  6.24673634E+00
  33   33   33     O    8   --   6.92692877E+01  8.31593797E+00 -1.92135982E+00  6.29934583E+00
  34   34   34     O    8   --   6.29986929E+01  8.26027293E+00 -1.56257678E+00  6.26744108E+00
  35   35   35     O    8   --   5.94030113E+01  8.21572414E+00 -1.72833728E+00  6.24495545E+00
  36   36   36     O    8   --   6.31253137E+01  8.24188281E+00 -1.56995778E+00  6.25749743E+00
  37   37   37     K    19  --   1.85202966E+02  2.07685512E+01  2.10236260E+00  8.73993547E+00
  38   38   38     V    23  --   1.40631989E+02  2.27988196E+01  4.45108174E+00  1.24773661E+01
  39   39   39     V    23  --   1.60535533E+02  2.17476550E+01  4.36999654E+00  1.24482665E+01
  40   40   40     V    23  --   1.64634755E+02  2.17643079E+01  4.31653262E+00  1.24283710E+01
  41   41   41     V    23  --   1.51937935E+02  2.42715328E+01  4.33971174E+00  1.24698534E+01
  42   42   42     V    23  --   1.55018473E+02  2.58422584E+01  4.23804726E+00  1.24621977E+01
  43   43   43     V    23  --   1.44928033E+02  2.26644046E+01  4.41960913E+00  1.24770333E+01
  44   44   44     V    23  --   1.44357021E+02  2.19940500E+01  4.38379992E+00  1.24827873E+01
  45   45   45     V    23  --   1.51198897E+02  2.18549029E+01  4.38562159E+00  1.24560179E+01
  46   46   46     V    23  --   1.62777056E+02  2.25548543E+01  4.30300022E+00  1.24279010E+01
  47   47   47     V    23  --   1.45828353E+02  2.18885396E+01  4.38956090E+00  1.24540314E+01
  48   48   48     V    23  --   1.53913059E+02  2.16975954E+01  4.38848194E+00  1.24463997E+01
  49   49   49     V    23  --   1.45457921E+02  2.18861170E+01  4.39460719E+00  1.24581194E+01
  50   50   50     Ag   47  --   1.60522220E+02  4.75703945E+01  1.19689839E+00  1.86318479E+01
  51   51   51     Ag   47  --   1.54233175E+02  4.51877145E+01  5.57789055E-01  1.86823232E+01
  52   52   52     Au   79  --   1.70515102E+02  8.38622773E+01  7.53550228E-01  1.86828615E+01
  53   53   53     Au   79  --   1.73045147E+02  8.82774441E+01  4.69002380E-01  1.87089131E+01
  54   54   54     Au   79  --   1.68188131E+02  7.34071237E+01  7.86982177E-01  1.87120774E+01
  55   55   55     Au   79  --   1.51365263E+02  7.73660693E+01  4.97334766E-01  1.87338638E+01
  56   56   56     Au   79  --   1.51019621E+02  7.34527337E+01  5.00715565E-01  1.87281690E+01
  57   57   57     Au   79  --   1.51984791E+02  7.83258345E+01  7.66205603E-01  1.87169769E+01
  58   58   58     Au   79  --   1.70440038E+02  8.42609808E+01  3.83304453E-01  1.87030440E+01
  59   59   59     Au   79  --   1.79441736E+02  7.40404815E+01  4.21370729E-01  1.86552676E+01
  60   60   60     Au   79  --   1.69047321E+02  7.53006540E+01  7.61245771E-01  1.86986018E+01
------------------------------------------------------------------------------------------------
  Sum                            6.14820156E+03  1.39057828E+03 -5.63192271E-10  5.90000001E+02
```

critic2 took 36.1 s, reading the grids included, with 16 threads (AMD EPYC).

| Element | Valence | Mean N | Hirshfeld charge (e) | Bader charge (e) |
| --- | --- | --- | --- | --- |
| K | 9 | 8.740 | +0.260 | +0.871 |
| V | 13 | 12.457 | +0.543 | +2.222 |
| Ag | 19 | 18.657 | +0.343 | +0.696 |
| Au | 19 | 18.704 | +0.296 | +0.555 |
| O | 6 | 6.281 | -0.281 | -0.942 |

The nominal charges are oxidation states that were assumed with the composition, and not calculated, so they need not be this structure's. Against them the mean Bader charges are K +0.87 for +1 (87%), V +2.22 for +5 (44%), Ag +0.70 for +1 (70%), Au +0.56 for +1 (56%) and O -0.94 for -2 (47%).

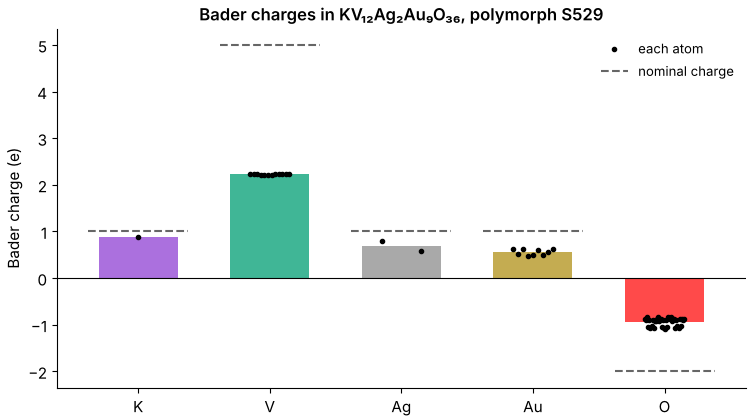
The Bader charge of each atom (dots) and each element's mean (bars), with the assumed nominal charges (dashed).

Neighbours are pairs with no third atom in the sphere that they span, and within 1.2 times either atom's nearest distance, with each distance scaled by the two covalent radii. A contact with under a fifth of the density of the densest one between the same elements is left out, as is one whose line dips twice. Along each pair's straight line the density of all electrons was interpolated, and its least value found. That lies close to the bond critical point of an unbent bond. It is low where closed shells touch, and higher where electrons are shared. Its place divides the distance into two radii.

| Pair | Distance (Å) | In the cell | Least density (e/Å³) | First radius (Å) | Second radius (Å) |
| --- | --- | --- | --- | --- | --- |
| V6–O3 | 1.602 | 1 | 1.857 | 0.83 | 0.77 |
| V4–O24 | 1.606 | 1 | 1.836 | 0.84 | 0.77 |
| V5–O13 | 1.615 | 1 | 1.777 | 0.84 | 0.78 |
| V7–O22 | 1.617 | 1 | 1.770 | 0.84 | 0.78 |
| V9–O26 | 1.625 | 1 | 1.729 | 0.84 | 0.78 |
| V3–O5 | 1.630 | 1 | 1.695 | 0.85 | 0.78 |
| V12–O12 | 1.644 | 1 | 1.537 | 0.84 | 0.81 |
| V1–O1 | 1.646 | 1 | 1.537 | 0.84 | 0.81 |
| V8–O36 | 1.646 | 1 | 1.544 | 0.84 | 0.81 |
| V2–O27 | 1.648 | 1 | 1.529 | 0.84 | 0.81 |
| V10–O15 | 1.649 | 1 | 1.518 | 0.84 | 0.81 |
| V11–O34 | 1.650 | 1 | 1.515 | 0.84 | 0.81 |
| V3–O10 | 1.671 | 1 | 1.446 | 0.85 | 0.82 |
| V9–O25 | 1.672 | 1 | 1.423 | 0.85 | 0.82 |
| V10–O32 | 1.683 | 1 | 1.488 | 0.86 | 0.82 |
| V8–O23 | 1.684 | 1 | 1.479 | 0.86 | 0.83 |
| V11–O29 | 1.685 | 1 | 1.481 | 0.86 | 0.83 |
| V2–O8 | 1.686 | 1 | 1.475 | 0.86 | 0.83 |
| V12–O35 | 1.690 | 1 | 1.466 | 0.86 | 0.83 |
| V1–O2 | 1.692 | 1 | 1.448 | 0.86 | 0.83 |
| V6–O20 | 1.705 | 1 | 1.400 | 0.87 | 0.84 |
| V7–O17 | 1.707 | 1 | 1.391 | 0.87 | 0.84 |
| V4–O11 | 1.708 | 1 | 1.387 | 0.87 | 0.84 |
| V5–O14 | 1.708 | 1 | 1.391 | 0.87 | 0.84 |
| V12–O9 | 1.749 | 1 | 1.189 | 0.89 | 0.86 |
| V2–O30 | 1.752 | 1 | 1.174 | 0.89 | 0.86 |
| V7–O21 | 1.756 | 1 | 1.167 | 0.90 | 0.86 |
| V3–O7 | 1.762 | 1 | 1.148 | 0.90 | 0.86 |
| V10–O18 | 1.766 | 1 | 1.142 | 0.90 | 0.87 |
| V1–O6 | 1.769 | 1 | 1.130 | 0.90 | 0.87 |
| V8–O33 | 1.770 | 1 | 1.117 | 0.90 | 0.87 |
| V1–O4 | 1.772 | 1 | 1.113 | 0.90 | 0.87 |
| V10–O28 | 1.775 | 1 | 1.103 | 0.91 | 0.87 |
| V5–O16 | 1.776 | 1 | 1.104 | 0.91 | 0.87 |
| V11–O33 | 1.776 | 1 | 1.100 | 0.91 | 0.87 |
| V6–O16 | 1.777 | 1 | 1.101 | 0.91 | 0.87 |
| V11–O31 | 1.778 | 1 | 1.097 | 0.91 | 0.87 |
| V8–O19 | 1.780 | 1 | 1.090 | 0.91 | 0.87 |
| V2–O4 | 1.785 | 1 | 1.073 | 0.91 | 0.87 |
| V4–O7 | 1.785 | 1 | 1.069 | 0.91 | 0.87 |
| V9–O28 | 1.789 | 1 | 1.061 | 0.91 | 0.88 |
| V9–O30 | 1.794 | 1 | 1.043 | 0.91 | 0.88 |
| V12–O31 | 1.794 | 1 | 1.049 | 0.91 | 0.88 |
| V4–O21 | 1.803 | 1 | 1.018 | 0.92 | 0.88 |
| V5–O18 | 1.813 | 1 | 0.992 | 0.91 | 0.91 |
| V3–O9 | 1.819 | 1 | 0.975 | 0.91 | 0.91 |
| V7–O19 | 1.825 | 1 | 0.952 | 0.91 | 0.91 |
| V6–O6 | 1.836 | 1 | 0.926 | 0.92 | 0.92 |
| Au1–O15 | 1.954 | 1 | 0.929 | 1.04 | 0.92 |
| Au1–O36 | 1.956 | 1 | 0.921 | 1.04 | 0.92 |
| Au3–O27 | 1.957 | 1 | 0.921 | 1.04 | 0.92 |
| Au3–O12 | 1.959 | 1 | 0.915 | 1.04 | 0.92 |
| Au6–O25 | 1.967 | 1 | 0.909 | 1.04 | 0.92 |
| Au9–O10 | 1.970 | 1 | 0.900 | 1.04 | 0.93 |
| Au6–O34 | 1.976 | 1 | 0.878 | 1.05 | 0.93 |
| Au9–O1 | 1.982 | 1 | 0.861 | 1.05 | 0.93 |
| Au8–O32 | 1.994 | 1 | 0.863 | 1.06 | 0.94 |
| Au2–O8 | 2.004 | 1 | 0.842 | 1.06 | 0.94 |
| Au2–O11 | 2.005 | 1 | 0.852 | 1.06 | 0.94 |
| Au7–O14 | 2.005 | 1 | 0.851 | 1.06 | 0.94 |
| Au8–O35 | 2.008 | 1 | 0.834 | 1.06 | 0.94 |
| Au7–O29 | 2.010 | 1 | 0.830 | 1.07 | 0.94 |
| Au5–O23 | 2.012 | 1 | 0.830 | 1.07 | 0.95 |
| Au5–O20 | 2.013 | 1 | 0.840 | 1.07 | 0.95 |
| Au4–O17 | 2.015 | 1 | 0.833 | 1.07 | 0.95 |
| Au4–O2 | 2.022 | 1 | 0.813 | 1.07 | 0.95 |
| Ag1–O22 | 2.236 | 1 | 0.414 | 1.19 | 1.05 |
| Ag1–O13 | 2.266 | 1 | 0.386 | 1.20 | 1.07 |
| Ag1–O5 | 2.285 | 1 | 0.367 | 1.21 | 1.07 |
| Ag2–O6 | 2.322 | 1 | 0.350 | 1.21 | 1.11 |
| Ag2–O19 | 2.331 | 1 | 0.343 | 1.21 | 1.12 |
| Ag1–O26 | 2.396 | 1 | 0.286 | 1.27 | 1.13 |
| Au5–Au9 | 2.918 | 1 | 0.258 | 1.46 | 1.46 |
| Au1–Au4 | 2.959 | 1 | 0.237 | 1.48 | 1.48 |
| Au8–Au9 | 2.967 | 1 | 0.234 | 1.48 | 1.48 |
| Au4–Au6 | 2.983 | 1 | 0.218 | 1.49 | 1.49 |
| Au7–Au9 | 2.986 | 1 | 0.222 | 1.49 | 1.49 |
| Au1–Au2 | 2.988 | 1 | 0.222 | 1.49 | 1.49 |
| Au3–Au4 | 2.998 | 1 | 0.222 | 1.50 | 1.50 |
| Au3–Au5 | 3.001 | 1 | 0.213 | 1.50 | 1.50 |
| Au3–Au7 | 3.005 | 1 | 0.217 | 1.50 | 1.50 |
| Au2–Au6 | 3.015 | 1 | 0.214 | 1.51 | 1.51 |
| Au5–Au6 | 3.043 | 1 | 0.208 | 1.52 | 1.52 |
| Ag2–Au6 | 2.826 | 1 | 0.258 | 1.36 | 1.47 |
| Ag2–Au5 | 2.868 | 1 | 0.245 | 1.38 | 1.49 |
| Ag1–Au1 | 2.882 | 1 | 0.231 | 1.38 | 1.50 |
| Ag2–Au4 | 2.904 | 1 | 0.231 | 1.39 | 1.51 |
| Ag1–Au2 | 3.434 | 1 | 0.080 | 1.65 | 1.79 |
| K–O3 | 2.567 | 1 | 0.153 | 1.31 | 1.26 |
| K–O24 | 2.581 | 1 | 0.148 | 1.32 | 1.26 |
| K–O28 | 2.725 | 1 | 0.114 | 1.39 | 1.34 |
| K–O9 | 2.781 | 1 | 0.100 | 1.42 | 1.36 |
| K–O5 | 2.948 | 1 | 0.067 | 1.50 | 1.44 |
| K–O31 | 3.007 | 1 | 0.060 | 1.53 | 1.47 |
| K–O26 | 3.010 | 1 | 0.060 | 1.50 | 1.50 |
| K–Au7 | 3.497 | 1 | 0.047 | 1.61 | 1.89 |
| K–Au8 | 3.955 | 1 | 0.024 | 1.74 | 2.21 |
| K–Ag1 | 3.660 | 1 | 0.028 | 1.72 | 1.94 |

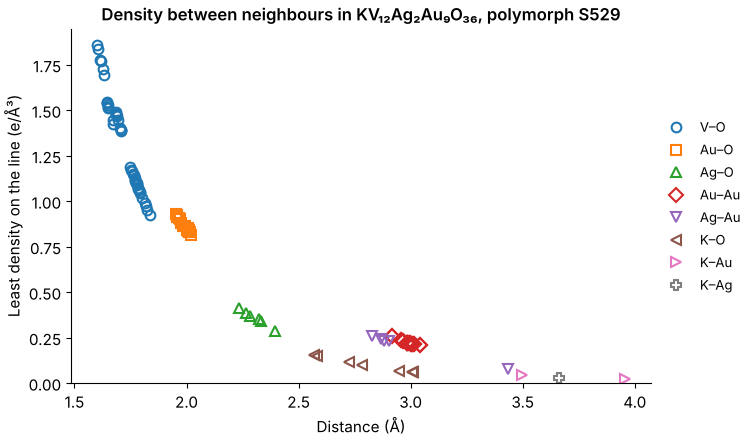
The least electron density on the straight line between each pair of neighbours, against their distance.

This is the density in e/Å³ along the densest contact of each pair of elements, against the share of the way from the first atom to the second.

| Share | V–O, 1.60 Å | Au–O, 1.95 Å | Ag–O, 2.24 Å | Au–Au, 2.92 Å | Ag–Au, 2.83 Å | K–O, 2.57 Å | K–Au, 3.50 Å | K–Ag, 3.66 Å |
| --- | --- | --- | --- | --- | --- | --- | --- | --- |
| 0.15 | 26.1 | 91 | 22.6 | 18.3 | 15.4 | 5.3 | 3.6 | 3.35 |
| 0.20 | 13.2 | 26.8 | 14.3 | 7.69 | 7.83 | 3.7 | 1.91 | 1.64 |
| 0.25 | 10.1 | 13.2 | 8.16 | 3.32 | 3.29 | 2.42 | 0.823 | 0.661 |
| 0.30 | 7.06 | 7.18 | 4.08 | 1.5 | 1.4 | 1.36 | 0.331 | 0.25 |
| 0.35 | 4.58 | 3.85 | 2 | 0.744 | 0.656 | 0.72 | 0.135 | 0.0969 |
| 0.40 | 3.02 | 2.13 | 1.03 | 0.422 | 0.368 | 0.377 | 0.0647 | 0.0437 |
| 0.45 | 2.19 | 1.31 | 0.596 | 0.291 | 0.27 | 0.213 | 0.0468 | 0.0288 |
| 0.50 | 1.88 | 0.983 | 0.433 | 0.258 | 0.265 | 0.155 | 0.0557 | 0.0305 |
| 0.55 | 1.92 | 0.938 | 0.427 | 0.299 | 0.334 | 0.169 | 0.0894 | 0.0438 |
| 0.60 | 2.24 | 1.11 | 0.544 | 0.438 | 0.509 | 0.252 | 0.162 | 0.0763 |
| 0.65 | 2.82 | 1.49 | 0.819 | 0.768 | 0.895 | 0.432 | 0.313 | 0.153 |
| 0.70 | 3.69 | 2.15 | 1.34 | 1.53 | 1.75 | 0.797 | 0.663 | 0.35 |
| 0.75 | 4.85 | 3.16 | 2.23 | 3.34 | 3.77 | 1.5 | 1.54 | 0.935 |
| 0.80 | 6.23 | 4.57 | 3.68 | 7.68 | 8.45 | 2.79 | 3.98 | 2.81 |
| 0.85 | 8.55 | 6.35 | 5.66 | 18.2 | 20 | 4.87 | 10.8 | 8.58 |

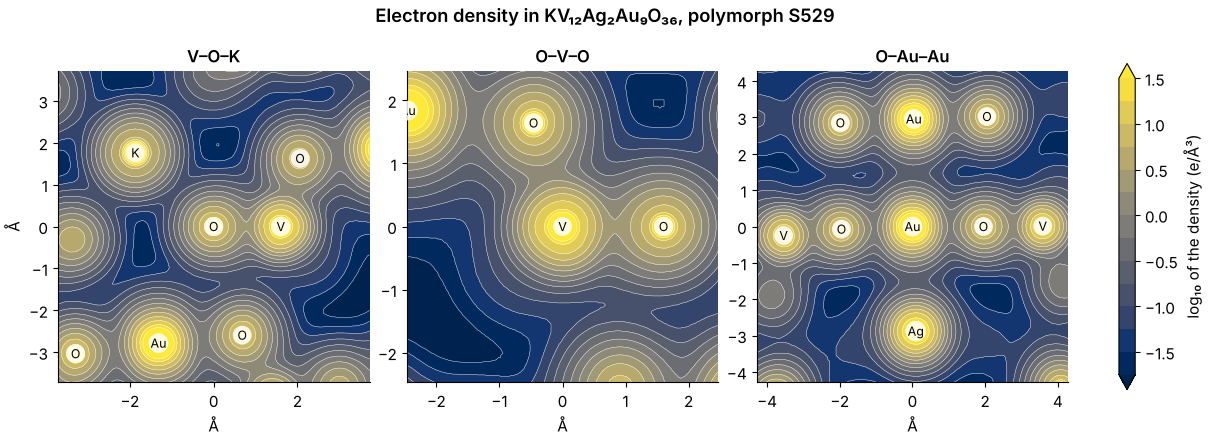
The density of all electrons in planes through V–O–K, O–V–O and O–Au–Au, with contours a quarter of a decade apart. Atoms within 0.35 Å of a plane are labelled.

The electron localisation function, ELF, is near 1 where electrons pair, 0.5 in a uniform gas, and near 0 between closed shells. It was found from the smooth valence orbitals on a grid of 54×60×84 points, so it is only qualitative near a nucleus, and means nothing inside the cores. These are its values along the same lines.

| Share | V–O | Au–O | Ag–O | Au–Au | Ag–Au | K–O | K–Au | K–Ag |
| --- | --- | --- | --- | --- | --- | --- | --- | --- |
| 0.25 | 0.71 | 0.60 | 0.62 | 0.53 | 0.55 | 0.87 | 0.84 | 0.82 |
| 0.30 | 0.69 | 0.54 | 0.56 | 0.44 | 0.41 | 0.85 | 0.67 | 0.61 |
| 0.35 | 0.61 | 0.43 | 0.45 | 0.35 | 0.26 | 0.76 | 0.28 | 0.20 |
| 0.40 | 0.47 | 0.31 | 0.28 | 0.27 | 0.16 | 0.46 | 0.04 | 0.03 |
| 0.45 | 0.35 | 0.21 | 0.15 | 0.20 | 0.13 | 0.13 | 0.02 | 0.01 |
| 0.50 | 0.35 | 0.18 | 0.10 | 0.18 | 0.17 | 0.04 | 0.06 | 0.01 |
| 0.55 | 0.48 | 0.29 | 0.16 | 0.22 | 0.27 | 0.07 | 0.22 | 0.04 |
| 0.60 | 0.65 | 0.52 | 0.39 | 0.31 | 0.35 | 0.32 | 0.34 | 0.08 |
| 0.65 | 0.76 | 0.74 | 0.67 | 0.38 | 0.41 | 0.67 | 0.39 | 0.14 |
| 0.70 | 0.78 | 0.83 | 0.82 | 0.46 | 0.47 | 0.82 | 0.42 | 0.24 |
| 0.75 | 0.73 | 0.81 | 0.84 | 0.54 | 0.54 | 0.86 | 0.48 | 0.38 |

| Pair | Mean ELF where the density is least |
| --- | --- |
| V–O | 0.30 |
| Au–O | 0.23 |
| Ag–O | 0.10 |
| Au–Au | 0.15 |
| Ag–Au | 0.13 |
| K–O | 0.03 |
| K–Au | 0.02 |
| K–Ag | 0.01 |

Its maxima above 0.6 that lie over 0.45 Å from every nucleus mark bonding pairs, lone pairs, or the closed outer shell of an anion or a cation. One this close to a heavy atom can lie inside its core. In a void with almost no density the function is unreliable. Those over 0.5 Å beyond the nearest atom's covalent radius aren't listed. This is the highest beside each site.

| Nearest site | ELF | Fractional position | Distance (Å) | Next nearest | Its distance (Å) |
| --- | --- | --- | --- | --- | --- |
| O20 | 0.89 | 0.074 0.467 0.036 | 0.59 | V6 | 2.19 |
| O14 | 0.89 | 0.204 0.117 0.869 | 0.59 | V5 | 2.18 |
| O17 | 0.89 | 0.426 0.550 0.464 | 0.61 | V7 | 2.16 |
| O11 | 0.89 | 0.296 0.883 0.643 | 0.63 | V4 | 2.21 |
| O29 | 0.88 | 0.093 0.883 0.119 | 0.62 | V11 | 2.13 |
| O2 | 0.88 | 0.556 0.800 0.226 | 0.60 | V1 | 2.13 |
| O32 | 0.88 | 0.741 0.783 0.714 | 0.59 | V10 | 2.10 |
| O23 | 0.88 | 0.963 0.233 0.274 | 0.60 | V8 | 2.16 |
| O8 | 0.88 | 0.407 0.117 0.393 | 0.60 | V2 | 2.09 |
| O35 | 0.88 | 0.630 0.550 0.964 | 0.56 | V12 | 2.13 |
| K | 0.88 | 0.056 0.583 0.786 | 0.67 | O24 | 2.26 |
| O3 | 0.87 | 0.907 0.583 0.881 | 0.60 | K | 2.14 |
| O24 | 0.87 | 0.000 0.733 0.774 | 0.59 | K | 2.09 |
| O10 | 0.87 | 0.833 0.133 0.893 | 0.61 | V3 | 1.95 |
| O22 | 0.87 | 0.537 0.417 0.607 | 0.62 | V7 | 2.16 |
| O13 | 0.87 | 0.463 0.250 0.738 | 0.62 | V5 | 2.13 |
| O26 | 0.87 | 0.907 0.467 0.583 | 0.59 | V9 | 2.06 |
| O25 | 0.86 | 0.056 0.533 0.440 | 0.62 | V9 | 1.78 |
| O16 | 0.86 | 0.630 0.250 0.000 | 0.65 | V5 | 2.08 |
| O7 | 0.86 | 0.019 0.067 0.655 | 0.63 | V3 | 1.99 |
| O21 | 0.86 | 0.870 0.733 0.500 | 0.65 | V7 | 2.05 |
| O18 | 0.86 | 0.463 0.917 0.845 | 0.63 | V5 | 2.08 |
| O4 | 0.86 | 0.944 0.900 0.333 | 0.61 | V1 | 1.97 |
| O5 | 0.86 | 0.815 0.267 0.750 | 0.59 | Ag1 | 1.87 |
| O30 | 0.86 | 0.130 0.250 0.512 | 0.59 | V9 | 2.00 |
| O36 | 0.86 | 0.778 0.133 0.393 | 0.59 | V8 | 1.71 |
| O9 | 0.86 | 0.241 0.433 0.833 | 0.59 | V12 | 1.93 |
| O33 | 0.86 | 0.537 0.100 0.167 | 0.63 | V8 | 1.96 |
| O27 | 0.86 | 0.296 0.183 0.274 | 0.62 | V2 | 1.68 |
| O31 | 0.86 | 0.370 0.750 0.988 | 0.64 | V11 | 2.05 |
| O28 | 0.86 | 0.296 0.583 0.679 | 0.63 | V10 | 2.05 |
| O15 | 0.86 | 0.630 0.867 0.607 | 0.58 | V10 | 1.63 |
| O1 | 0.86 | 0.741 0.883 0.107 | 0.61 | V1 | 1.64 |
| O34 | 0.86 | 0.222 0.817 0.238 | 0.61 | V11 | 1.68 |
| O12 | 0.85 | 0.278 0.450 0.060 | 0.60 | V12 | 1.53 |
| O6 | 0.85 | 0.741 0.567 0.119 | 0.60 | V6 | 1.78 |
| O19 | 0.85 | 0.630 0.350 0.333 | 0.57 | V8 | 1.82 |
| V5 | 0.83 | 0.463 0.117 0.881 | 0.51 | O16 | 1.65 |
| V10 | 0.83 | 0.463 0.817 0.679 | 0.50 | O15 | 1.55 |
| V2 | 0.83 | 0.130 0.150 0.357 | 0.49 | O27 | 1.59 |
| V4 | 0.83 | 0.963 0.833 0.667 | 0.50 | O24 | 1.48 |
| V7 | 0.83 | 0.704 0.500 0.500 | 0.52 | O22 | 1.52 |
| V12 | 0.83 | 0.370 0.550 0.952 | 0.48 | O9 | 1.62 |
| V1 | 0.82 | 0.870 0.833 0.179 | 0.53 | O1 | 1.58 |
| V3 | 0.82 | 0.944 0.150 0.786 | 0.48 | O10 | 1.52 |
| V9 | 0.82 | 0.185 0.467 0.512 | 0.50 | O25 | 1.62 |
| V6 | 0.82 | 0.778 0.500 0.000 | 0.55 | O3 | 1.54 |
| V11 | 0.82 | 0.370 0.850 0.155 | 0.48 | O34 | 1.52 |
| V8 | 0.82 | 0.648 0.183 0.321 | 0.48 | O36 | 1.56 |
| Au6 | 0.65 | 0.241 0.650 0.357 | 0.52 | O25 | 1.69 |
| Au4 | 0.65 | 0.519 0.667 0.369 | 0.53 | O17 | 1.69 |
| Au5 | 0.65 | 0.963 0.400 0.155 | 0.49 | O20 | 1.70 |
| Au1 | 0.65 | 0.648 0.950 0.500 | 0.50 | O15 | 1.68 |
| Au3 | 0.65 | 0.333 0.333 0.202 | 0.50 | O27 | 1.66 |
| Au9 | 0.65 | 0.815 0.967 0.000 | 0.50 | O1 | 1.66 |
| Au7 | 0.65 | 0.241 0.000 0.964 | 0.48 | O14 | 1.70 |
| Au2 | 0.64 | 0.222 0.950 0.524 | 0.52 | O11 | 1.70 |
| Au8 | 0.64 | 0.593 0.617 0.845 | 0.49 | O35 | 1.66 |
| Ag2 | 0.63 | 0.815 0.567 0.250 | 0.51 | O6 | 1.84 |
| Ag1 | 0.62 | 0.741 0.333 0.690 | 0.53 | O5 | 1.89 |

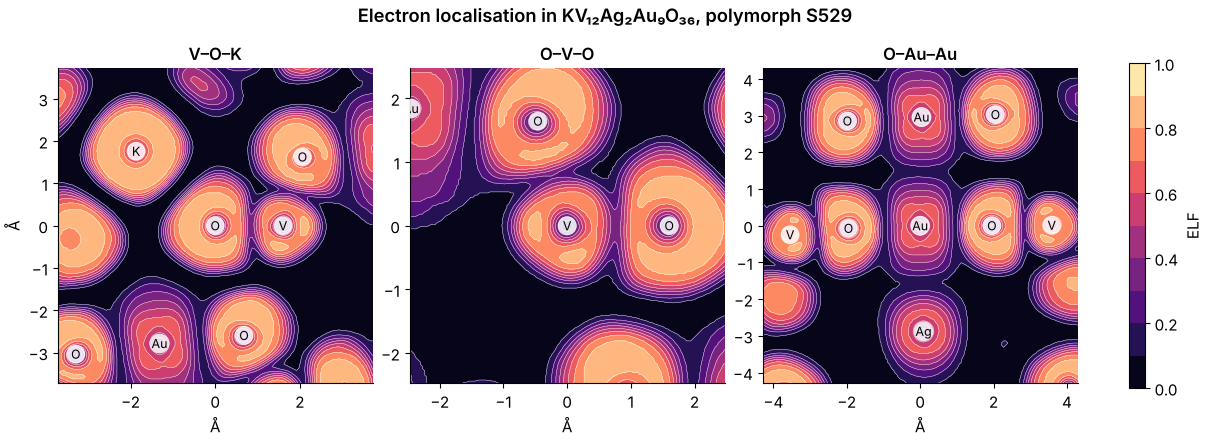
The electron localisation function of the valence electrons in planes through V–O–K, O–V–O and O–Au–Au. Atoms within 0.35 Å of a plane are labelled, and values inside their cores mean nothing. Any specks or ragged edges where the density is low are numerical noise.

VASP averages an electron's electrostatic energy in the smooth density over a small sphere round each nucleus. Between atoms of one element, a lower energy tends to bind the core electrons more tightly. It isn't a core level, which also feels exchange and correlation, and the true shape of the atom's own shells inside its sphere. So calculated core levels can split by more or less. These are VASP's values in eV, with the atoms in order of atomic number.

```
 average (electrostatic) potential at core
       1-121.9489       2-121.7401       3-121.0800       4-121.7538       5-121.0116
       6-121.8626       7-121.2474       8-121.6308       9-121.5729      10-121.3899
      11-121.2624      12-122.0074      13-121.1603      14-121.3501      15-121.8836
      16-121.3821      17-121.5139      18-121.4697      19-121.9524      20-121.4671
      21-121.4210      22-121.2742      23-121.7947      24-120.8593      25-121.5769
      26-121.1322      27-121.9585      28-121.5662      29-121.7757      30-121.5554
      31-121.7391      32-121.5835      33-121.8041      34-122.0345      35-121.7006
      36-122.0943      37 -81.9081      38-105.2054      39-105.1293      40-104.7422
      41-104.6048      42-104.7003      43-104.7886      44-104.8295      45-105.2529
      46-104.9058      47-105.0644      48-105.2722      49-105.1786      50 -94.7325
      51 -95.6611      52 -96.2469      53 -95.8051      54 -96.2517      55 -96.4308
      56 -96.3216      57 -96.4991      58 -95.8918      59 -95.7326      60 -96.0430
```

| Site | Energy at the core (eV) | Below the element's mean (eV) | Madelung potential of the Bader charges (V) | Of the nominal charges (V) |
| --- | --- | --- | --- | --- |
| K | -81.908 | 0.00 | -7.87 | -12.93 |
| V1 | -105.205 | +0.23 | -24.02 | -50.98 |
| V2 | -105.129 | +0.16 | -24.33 | -51.77 |
| V3 | -104.742 | -0.23 | -24.96 | -54.23 |
| V4 | -104.605 | -0.37 | -24.53 | -53.45 |
| V5 | -104.700 | -0.27 | -24.09 | -52.45 |
| V6 | -104.789 | -0.18 | -24.10 | -52.58 |
| V7 | -104.829 | -0.14 | -23.84 | -51.68 |
| V8 | -105.253 | +0.28 | -23.88 | -50.95 |
| V9 | -104.906 | -0.07 | -24.70 | -53.45 |
| V10 | -105.064 | +0.09 | -24.47 | -53.08 |
| V11 | -105.272 | +0.30 | -24.10 | -51.40 |
| V12 | -105.179 | +0.21 | -24.26 | -52.18 |
| Ag1 | -94.733 | -0.46 | -9.55 | -19.71 |
| Ag2 | -95.661 | +0.46 | -3.93 | -4.73 |
| Au1 | -96.247 | +0.11 | -7.52 | -16.04 |
| Au2 | -95.805 | -0.33 | -6.11 | -13.25 |
| Au3 | -96.252 | +0.12 | -7.18 | -14.04 |
| Au4 | -96.431 | +0.29 | -4.98 | -10.65 |
| Au5 | -96.322 | +0.19 | -5.07 | -10.89 |
| Au6 | -96.499 | +0.36 | -6.55 | -13.20 |
| Au7 | -95.892 | -0.24 | -5.85 | -12.88 |
| Au8 | -95.733 | -0.40 | -7.06 | -15.53 |
| Au9 | -96.043 | -0.09 | -7.67 | -15.39 |
| O1 | -121.949 | +0.38 | +11.31 | +25.64 |
| O2 | -121.740 | +0.17 | +11.56 | +26.96 |
| O3 | -121.080 | -0.49 | +10.46 | +22.53 |
| O4 | -121.754 | +0.18 | +15.64 | +34.31 |
| O5 | -121.012 | -0.56 | +11.24 | +22.73 |
| O6 | -121.863 | +0.29 | +15.97 | +34.35 |
| O7 | -121.247 | -0.32 | +14.50 | +31.30 |
| O8 | -121.631 | +0.06 | +11.36 | +25.77 |
| O9 | -121.573 | 0.00 | +15.32 | +31.74 |
| O10 | -121.390 | -0.18 | +11.15 | +24.40 |
| O11 | -121.262 | -0.31 | +11.40 | +25.31 |
| O12 | -122.007 | +0.44 | +11.52 | +26.06 |
| O13 | -121.160 | -0.41 | +10.64 | +23.20 |
| O14 | -121.350 | -0.22 | +11.31 | +25.57 |
| O15 | -121.884 | +0.31 | +11.38 | +24.65 |
| O16 | -121.382 | -0.19 | +15.17 | +33.04 |
| O17 | -121.514 | -0.06 | +11.43 | +26.45 |
| O18 | -121.470 | -0.10 | +15.50 | +32.45 |
| O19 | -121.952 | +0.38 | +16.29 | +34.79 |
| O20 | -121.467 | -0.10 | +11.42 | +25.99 |
| O21 | -121.421 | -0.15 | +15.34 | +33.18 |
| O22 | -121.274 | -0.30 | +10.67 | +23.32 |
| O23 | -121.795 | +0.22 | +11.50 | +26.73 |
| O24 | -120.859 | -0.71 | +10.43 | +22.48 |
| O25 | -121.577 | +0.01 | +11.65 | +25.72 |
| O26 | -121.132 | -0.44 | +11.34 | +23.76 |
| O27 | -121.959 | +0.39 | +11.50 | +26.33 |
| O28 | -121.566 | 0.00 | +15.46 | +31.83 |
| O29 | -121.776 | +0.20 | +11.41 | +26.13 |
| O30 | -121.555 | -0.02 | +14.75 | +32.19 |
| O31 | -121.739 | +0.17 | +15.76 | +33.31 |
| O32 | -121.584 | +0.01 | +10.82 | +24.12 |
| O33 | -121.804 | +0.23 | +15.51 | +34.32 |
| O34 | -122.034 | +0.46 | +11.63 | +26.40 |
| O35 | -121.701 | +0.13 | +11.43 | +25.68 |
| O36 | -122.094 | +0.52 | +11.50 | +25.62 |

The Madelung potentials are Ewald sums over point charges at the other nuclei. A higher one binds electrons more tightly, but it leaves out the atom's own charge and the shapes of its neighbours, so it need not follow small shifts. Their energy, E = ½ Σ qV, is -9.43 eV per atom with the Bader charges and -44.14 with the nominal ones.

## Thermal expansion and heat capacity of polymorph S529

The phonons here are calculated in the learned interatomic potential that was used for the structure search.

A harmonic crystal doesn't expand. A real one does because its frequencies change with strain, so that straining it can lower the phonons' free energy at the cost of some elastic energy. Two routes are taken. The first expands to first order about the static structure, which gives every direction. The second finds the least of the free energy over several volumes, which also gives the bulk modulus against temperature, but it keeps the static shape of the cell at each volume. Neither includes the change of frequency that the phonons' own amplitudes bring.

### Polymorph S529

The structure (P1, 60 atoms) was taken from DFT and relaxed again in the learned potential, since phonons need a structure at rest in the forces that are used. Its volume went from 15.184 to 15.454 Å³ per atom, a change of 1.8%, and the furthest that an atom moved within the cell was 0.414 Å. The conventional cell is then a = 8.709, b = 9.594 and c = 13.385 Å, with α = 70.6°, β = 89.1° and γ = 63.0°.

The force constants come from moving each of the 60 atoms of the primitive cell by ±0.02 Å along three axes, in a supercell of 2760 atoms whose shortest repeat is 37.1 Å. On a mesh of 8×8×4 wave vectors, which avoids Γ, the frequencies reach 31.74 THz and average 10.70 THz. As interpolated, the lowest is imaginary, at 0.18i THz, and the 0.03% of the modes that are imaginary or under 0.1 THz are left out of every sum.

The softest interpolated modes were calculated again in supercells that hold their wave vectors, which are given in the conventional cell's reciprocal axes.

| q | Atoms in the supercell | Lowest mode as interpolated (THz) | Calculated directly (THz) |
| --- | --- | --- | --- |
| (1/5, 3/20, −1/10) | 1200 | 0.22i | 0.21 |
| (−1/6, −1/6, 0) | 360 | 0.24i | 0.17 |

The mesh's modes are spread as follows, per atom of the crystal. Each mode is divided among the elements by their shares of its kinetic energy.

| Frequency (THz) | All | O | K | V | Ag | Au |
| --- | --- | --- | --- | --- | --- | --- |
| 0.00 to 1.06 | 0.1384 | 0.0222 | 0.0007 | 0.0159 | 0.0241 | 0.0756 |
| 1.06 to 2.12 | 0.2799 | 0.0553 | 0.0032 | 0.0357 | 0.0247 | 0.1610 |
| 2.12 to 3.17 | 0.3056 | 0.0888 | 0.0188 | 0.0455 | 0.0305 | 0.1219 |
| 3.17 to 4.23 | 0.2048 | 0.1006 | 0.0080 | 0.0433 | 0.0159 | 0.0370 |
| 4.23 to 5.29 | 0.1533 | 0.0986 | 0.0124 | 0.0296 | 0.0021 | 0.0105 |
| 5.29 to 6.35 | 0.1583 | 0.1165 | 0.0046 | 0.0313 | 0.0009 | 0.0051 |
| 6.35 to 7.41 | 0.1947 | 0.1494 | 0.0011 | 0.0374 | 0.0006 | 0.0061 |
| 7.41 to 8.47 | 0.1626 | 0.1317 | 0.0006 | 0.0244 | 0.0005 | 0.0055 |
| 8.47 to 9.52 | 0.2137 | 0.1601 | 0.0004 | 0.0442 | 0.0004 | 0.0086 |
| 9.52 to 10.58 | 0.1879 | 0.1394 | 0.0002 | 0.0428 | 0.0001 | 0.0054 |
| 10.58 to 11.64 | 0.0333 | 0.0191 | 0.0000 | 0.0114 | 0.0000 | 0.0028 |
| 12.70 to 13.76 | 0.0333 | 0.0246 | 0.0000 | 0.0080 | 0.0000 | 0.0007 |
| 13.76 to 14.81 | 0.0667 | 0.0480 | 0.0000 | 0.0172 | 0.0000 | 0.0015 |
| 14.81 to 15.87 | 0.0833 | 0.0580 | 0.0000 | 0.0235 | 0.0000 | 0.0018 |
| 15.87 to 16.93 | 0.1768 | 0.1090 | 0.0000 | 0.0627 | 0.0000 | 0.0051 |
| 16.93 to 17.99 | 0.0065 | 0.0042 | 0.0000 | 0.0020 | 0.0000 | 0.0003 |
| 17.99 to 19.05 | 0.0113 | 0.0089 | 0.0000 | 0.0024 | 0.0000 | 0.0000 |
| 19.05 to 20.10 | 0.0215 | 0.0169 | 0.0000 | 0.0046 | 0.0000 | 0.0000 |
| 20.10 to 21.16 | 0.0190 | 0.0149 | 0.0000 | 0.0041 | 0.0000 | 0.0000 |
| 21.16 to 22.22 | 0.0195 | 0.0151 | 0.0000 | 0.0044 | 0.0000 | 0.0000 |
| 22.22 to 23.28 | 0.0322 | 0.0240 | 0.0000 | 0.0081 | 0.0000 | 0.0000 |
| 23.28 to 24.34 | 0.0500 | 0.0368 | 0.0000 | 0.0132 | 0.0000 | 0.0000 |
| 24.34 to 25.40 | 0.0556 | 0.0417 | 0.0000 | 0.0139 | 0.0000 | 0.0000 |
| 25.40 to 26.45 | 0.1270 | 0.1039 | 0.0000 | 0.0230 | 0.0000 | 0.0000 |
| 26.45 to 27.51 | 0.0306 | 0.0246 | 0.0000 | 0.0060 | 0.0000 | 0.0000 |
| 27.51 to 28.57 | 0.0167 | 0.0120 | 0.0000 | 0.0047 | 0.0000 | 0.0000 |
| 28.57 to 29.63 | 0.0820 | 0.0667 | 0.0000 | 0.0152 | 0.0000 | 0.0001 |
| 29.63 to 30.69 | 0.1027 | 0.0833 | 0.0000 | 0.0192 | 0.0000 | 0.0002 |
| 30.69 to 31.74 | 0.0319 | 0.0255 | 0.0000 | 0.0063 | 0.0000 | 0.0000 |

#### Heat capacity and entropy

With x = hν/kT, a mode adds k·x²eˣ/(eˣ − 1)² to the heat capacity, k[x/(eˣ − 1) − ln(1 − e⁻ˣ)] to the entropy, and hν/2 + kT ln(1 − e⁻ˣ) to the free energy. These are averaged over the mesh, and given per atom. The mean square frequency is 195.80 THz², which corresponds to a Debye temperature of (h/k)·√(5⟨ν²⟩/3) = 867 K.

| T (K) | Free energy (meV) | Energy (meV) | Entropy (k) | Cv (k) | Cv (J/(g K)) |
| --- | --- | --- | --- | --- | --- |
| 0 | 66.35 | 66.35 | 0.0000 | 0.0000 | 0.0000 |
| 30 | 66.13 | 66.76 | 0.2426 | 0.3982 | 0.0618 |
| 40 | 65.87 | 67.17 | 0.3792 | 0.5564 | 0.0863 |
| 50 | 65.48 | 67.71 | 0.5189 | 0.6989 | 0.1085 |
| 75 | 63.99 | 69.56 | 0.8629 | 1.0089 | 0.1566 |
| 100 | 61.77 | 72.02 | 1.1894 | 1.2649 | 0.1963 |
| 125 | 58.88 | 74.98 | 1.4949 | 1.4738 | 0.2287 |
| 150 | 55.35 | 78.35 | 1.7793 | 1.6459 | 0.2554 |
| 200 | 46.55 | 86.05 | 2.2916 | 1.9153 | 0.2972 |
| 250 | 35.69 | 94.76 | 2.7419 | 2.1194 | 0.3289 |
| 300 | 23.00 | 104.25 | 3.1430 | 2.2787 | 0.3536 |
| 350 | 8.66 | 114.35 | 3.5040 | 2.4040 | 0.3731 |
| 400 | −7.15 | 124.93 | 3.8317 | 2.5029 | 0.3884 |
| 450 | −24.32 | 135.88 | 4.1312 | 2.5814 | 0.4006 |
| 500 | −42.72 | 147.15 | 4.4066 | 2.6440 | 0.4103 |
| 600 | −82.86 | 170.35 | 4.8973 | 2.7355 | 0.4245 |
| 700 | −126.94 | 194.21 | 5.3239 | 2.7970 | 0.4340 |
| 800 | −174.47 | 218.50 | 5.7003 | 2.8399 | 0.4407 |
| 900 | −225.07 | 243.12 | 6.0367 | 2.8707 | 0.4455 |
| 1000 | −278.42 | 267.96 | 6.3404 | 2.8936 | 0.4490 |

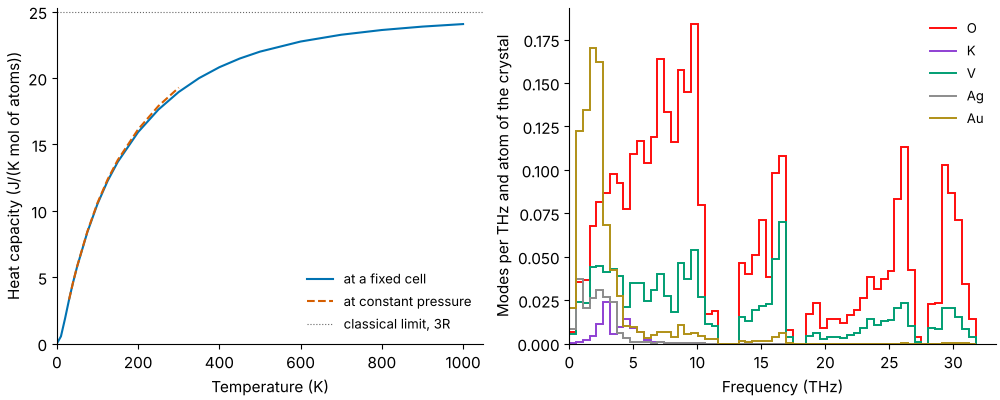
The lattice's heat capacity in S529 (left), and the density of the phonons from which it comes, divided among the elements by their shares of each mode's kinetic energy (right). The curve at constant pressure ends before the strain from warming passes 1.7% in the mean or 3% in one direction.

#### Stiffness

The cell was strained by ±0.6% in each of the six Voigt directions, with shears as engineering strains, and its atoms were relaxed each time. x, y and z are the Cartesian axes in which the conventional cell's unit vectors are a = (−1.000, 0.000, 0.000), b = (−0.455, −0.891, 0.000), c = (−0.015, −0.365, 0.931). Stresses are in GPa, and positive in tension.

| Strain | xx | yy | zz | yz | xz | xy | Energy (meV/atom) | Largest shift (Å) |
| --- | --- | --- | --- | --- | --- | --- | --- | --- |
| +xx | 0.164 | 0.182 | 0.174 | −0.020 | −0.005 | −0.006 | 0.048 | 0.046 |
| −xx | −0.163 | −0.193 | −0.184 | 0.020 | −0.001 | 0.001 | 0.048 | 0.049 |
| +yy | 0.179 | 0.327 | 0.268 | −0.025 | 0.006 | −0.014 | 0.094 | 0.048 |
| −yy | −0.189 | −0.331 | −0.277 | 0.026 | −0.008 | 0.013 | 0.096 | 0.051 |
| +zz | 0.174 | 0.265 | 0.282 | −0.001 | −0.003 | −0.004 | 0.082 | 0.052 |
| −zz | −0.179 | −0.277 | −0.290 | 0.001 | 0.001 | 0.004 | 0.084 | 0.047 |
| +yz | −0.021 | −0.024 | −0.001 | 0.239 | −0.007 | 0.001 | 0.070 | 0.023 |
| −yz | 0.018 | 0.025 | 0.002 | −0.243 | 0.007 | −0.001 | 0.071 | 0.023 |
| +xz | −0.001 | 0.004 | −0.004 | −0.006 | 0.036 | 0.011 | 0.012 | 0.024 |
| −xz | 0.004 | −0.006 | 0.003 | 0.006 | −0.041 | −0.015 | 0.013 | 0.024 |
| +xy | −0.002 | −0.016 | −0.007 | 0.002 | 0.009 | 0.042 | 0.013 | 0.020 |
| −xy | 0.005 | 0.015 | 0.004 | −0.002 | −0.015 | −0.047 | 0.014 | 0.019 |

Each column of the stiffness is the difference between two such stresses over 0.012. So C₁₁ = (0.164 − (−0.163))/0.012 = 27.2 GPa. Making the matrix symmetric and giving it the relaxed structure's symmetry changes no entry by more than 0.3 GPa.

| C (GPa) | xx | yy | zz | yz | xz | xy |
| --- | --- | --- | --- | --- | --- | --- |
| xx | 27.2 | 31.0 | 29.6 | −3.3 | −0.4 | −0.6 |
| yy | 31.0 | 54.8 | 45.3 | −4.2 | 1.0 | −2.4 |
| zz | 29.6 | 45.3 | 47.6 | −0.2 | −0.4 | −0.8 |
| yz | −3.3 | −4.2 | −0.2 | 40.2 | −1.0 | 0.3 |
| xz | −0.4 | 1.0 | −0.4 | −1.0 | 6.4 | 2.1 |
| xy | −0.6 | −2.4 | −0.8 | 0.3 | 2.1 | 7.4 |

Its least eigenvalue is 3.7 GPa, so it resists every strain. Its inverse is the compliance S, and one over the sum of S's upper left nine entries is the static bulk modulus under even pressure, 26.2 GPa.

#### Grüneisen parameters

The force constants were calculated again in each of the twelve strained cells. A mode with eigenvector e and angular frequency ω then has γᵢ = −⟨e|∂D/∂εᵢ|e⟩/(2ω²) = −∂ln ω/∂εᵢ, where D is the dynamical matrix, and its volume parameter is the mean of γ along x, y and z. The optical modes at Γ are these. Modes within 0.005 THz share their mean. No separate long-range electric term is added to the phonons, so the splitting of longitudinal from transverse optical modes is missing at Γ and rough near it.

| Mode | THz | Mostly | γ xx | γ yy | γ zz | γ volume |
| --- | --- | --- | --- | --- | --- | --- |
| 4 | 0.72 | Ag 66% | 2.16 | −3.09 | −5.08 | −2.00 |
| 5 | 0.79 | Au 56% | −2.36 | −3.12 | 1.71 | −1.26 |
| 6 | 0.81 | Au 61% | −2.04 | −1.37 | −2.76 | −2.06 |
| 7 | 0.91 | Au 47% | −1.18 | 0.33 | 1.27 | 0.14 |
| 8 | 1.01 | Au 66% | 0.16 | 1.42 | −1.44 | 0.05 |
| 9 | 1.06 | Au 67% | −0.41 | 0.02 | −2.64 | −1.01 |
| 10 | 1.15 | Au 69% | −0.74 | 1.66 | 3.46 | 1.46 |
| 11 | 1.26 | Au 83% | 1.82 | 0.56 | 0.55 | 0.97 |
| 12 | 1.33 | Au 75% | 1.18 | −0.09 | 0.76 | 0.61 |
| 13 | 1.46 | Au 62% | 0.12 | 1.40 | −4.91 | −1.13 |
| 14 | 1.48 | Au 71% | 2.36 | 0.03 | 0.00 | 0.80 |
| 15 | 1.54 | Au 67% | 1.95 | 0.70 | 1.34 | 1.33 |
| 16 | 1.67 | Au 41% | 1.66 | 1.69 | −0.98 | 0.79 |
| 17 | 1.71 | Au 47% | 2.15 | −1.58 | −1.85 | −0.43 |
| 18 | 1.75 | Au 57% | 2.41 | −0.35 | −0.01 | 0.69 |
| 19 | 1.80 | O 40% | 3.08 | 0.00 | −1.34 | 0.58 |
| 20 | 1.86 | O 36% | 2.29 | −0.83 | −0.87 | 0.20 |
| 21 | 1.92 | Au 43% | 2.14 | 0.14 | 1.35 | 1.21 |
| 22 | 1.95 | Au 74% | 1.36 | 1.47 | 0.94 | 1.26 |
| 23 | 1.97 | Au 62% | 0.82 | 0.09 | −0.08 | 0.27 |
| 24 | 2.03 | Au 65% | 1.64 | 0.96 | 1.35 | 1.32 |
| 25 | 2.11 | Au 76% | 1.77 | 0.92 | 1.18 | 1.29 |
| 26 | 2.18 | Au 62% | 2.07 | 1.29 | 1.16 | 1.51 |
| 27 | 2.21 | Au 52% | 0.73 | 1.67 | 3.53 | 1.98 |
| 28 | 2.26 | Au 39% | 1.62 | 0.88 | 1.18 | 1.22 |
| 29 | 2.31 | Au 57% | 1.89 | 1.19 | 0.69 | 1.26 |
| 30 | 2.37 | Au 46% | 1.94 | 1.92 | 0.21 | 1.36 |
| 31 | 2.41 | Au 45% | 1.35 | 1.35 | 2.06 | 1.59 |
| 32 | 2.48 | Au 49% | 1.53 | 2.33 | 2.31 | 2.06 |
| 33 | 2.57 | Au 45% | 1.02 | 1.17 | 0.89 | 1.03 |
| 34 | 2.61 | Au 60% | 1.73 | 1.27 | 1.24 | 1.41 |
| 35 | 2.63 | Au 43% | 1.48 | 0.70 | 1.20 | 1.13 |
| 36 | 2.68 | O 43% | 1.16 | 0.18 | 0.29 | 0.54 |
| 37 | 2.76 | K 31% | 0.99 | 3.42 | 3.21 | 2.54 |
| 38 | 2.78 | Au 33% | 1.52 | 0.82 | 0.88 | 1.07 |
| 39 | 2.82 | O 30% | 0.95 | 1.30 | 2.81 | 1.69 |
| 40 | 2.92 | O 36% | 1.07 | 1.18 | 1.46 | 1.23 |
| 41 | 2.94 | O 34% | 1.69 | 0.38 | 0.20 | 0.75 |
| 42 | 3.01 | O 48% | 0.32 | 0.34 | 0.99 | 0.55 |
| 43 | 3.08 | O 38% | 1.32 | −0.08 | 0.66 | 0.63 |
| 44 | 3.13 | O 55% | 1.06 | 0.39 | 0.26 | 0.57 |
| 45 | 3.20 | O 49% | 1.45 | 0.68 | 0.61 | 0.91 |
| 46 | 3.32 | O 37% | 1.00 | 1.73 | 1.52 | 1.42 |
| 47 | 3.39 | O 53% | 0.68 | 0.04 | 0.24 | 0.32 |
| 48 | 3.47 | O 54% | 1.14 | 0.46 | 0.67 | 0.76 |
| 49 | 3.51 | O 31% | 1.42 | 1.45 | 1.26 | 1.38 |
| 50 | 3.63 | O 47% | 1.13 | 1.47 | 1.13 | 1.25 |
| 51 | 3.74 | O 42% | 0.81 | 0.10 | 0.50 | 0.47 |
| 52 | 3.84 | O 47% | 0.99 | 0.41 | 0.30 | 0.57 |
| 53 | 3.90 | O 53% | 0.52 | 0.33 | −0.08 | 0.26 |
| 54 | 4.07 | O 57% | 0.85 | −0.21 | −0.31 | 0.11 |
| 55 | 4.13 | O 51% | 1.05 | −0.09 | 0.46 | 0.47 |
| 56 | 4.24 | O 60% | 1.15 | 0.20 | 0.07 | 0.47 |
| 57 | 4.37 | O 62% | 1.06 | 0.10 | −0.08 | 0.36 |
| 58 | 4.57 | O 44% | 1.85 | 0.76 | 0.04 | 0.89 |
| 59 | 4.68 | O 71% | 0.88 | −0.14 | −0.30 | 0.15 |
| 60 | 4.75 | O 66% | 0.66 | −0.32 | −0.29 | 0.02 |
| 61 | 4.83 | O 72% | 0.21 | 0.22 | −0.05 | 0.13 |
| 62 | 4.97 | O 66% | 0.34 | 0.35 | 0.12 | 0.27 |
| 63 | 5.03 | O 71% | 0.25 | 0.51 | 0.39 | 0.38 |
| 64 | 5.11 | O 76% | 0.94 | −0.41 | −0.15 | 0.13 |
| 65 | 5.28 | O 60% | 0.74 | 0.77 | 0.03 | 0.51 |
| 66 | 5.32 | O 59% | 0.83 | 0.49 | 1.07 | 0.80 |
| 67 | 5.35 | O 68% | 0.66 | −0.10 | −0.09 | 0.16 |
| 68 | 5.43 | O 78% | 0.64 | −0.17 | −0.17 | 0.10 |
| 69 | 5.59 | O 70% | 0.65 | −0.17 | −0.18 | 0.10 |
| 70 | 5.64 | O 91% | 0.21 | −0.64 | −0.83 | −0.42 |
| 71 | 5.72 | O 84% | 0.16 | −0.59 | −0.51 | −0.31 |
| 72 | 5.84 | O 80% | 0.73 | 0.00 | −0.17 | 0.19 |
| 73 | 6.04 | O 67% | 0.79 | 0.63 | 0.11 | 0.51 |
| 74 | 6.14 | O 87% | 0.56 | −0.05 | −0.06 | 0.15 |
| 75 | 6.22 | O 81% | 0.72 | −0.12 | 0.20 | 0.26 |
| 76 | 6.36 | O 62% | 0.32 | 0.25 | 0.27 | 0.28 |
| 77 | 6.55 | O 70% | −0.03 | 0.16 | −0.12 | 0.00 |
| 78 | 6.70 | O 79% | −0.06 | −0.37 | 0.12 | −0.10 |
| 79 | 6.78 | O 79% | 0.15 | −0.21 | 0.25 | 0.06 |
| 80 | 6.86 | O 71% | −0.12 | 0.14 | 0.26 | 0.09 |
| 81 | 7.01 | O 76% | −0.01 | 0.03 | 0.08 | 0.03 |
| 82 | 7.08 | O 74% | 0.01 | 0.04 | −0.04 | 0.00 |
| 83 | 7.20 | O 72% | −0.01 | 0.36 | 0.31 | 0.22 |
| 84 | 7.23 | O 70% | 0.32 | 0.42 | 0.19 | 0.31 |
| 85 | 7.34 | O 83% | 0.10 | 0.15 | 0.11 | 0.12 |
| 86 | 7.38 | O 85% | 0.47 | 0.37 | 0.16 | 0.33 |
| 87 | 7.48 | O 74% | −0.11 | 0.00 | 0.21 | 0.03 |
| 88 | 7.51 | O 73% | 0.12 | 0.29 | 0.04 | 0.15 |
| 89 | 7.56 | O 84% | 0.11 | 0.10 | 0.07 | 0.09 |
| 90 | 7.71 | O 77% | −0.25 | 0.35 | 0.44 | 0.18 |
| 91 | 7.78 | O 77% | 0.29 | 0.28 | 0.31 | 0.29 |
| 92 | 7.94 | O 90% | 0.53 | 0.35 | 0.28 | 0.38 |
| 93 | 8.08 | O 83% | −0.05 | 0.01 | −0.17 | −0.07 |
| 94 | 8.23 | O 84% | 0.35 | 0.29 | 0.42 | 0.35 |
| 95 | 8.38 | O 85% | 0.27 | 0.51 | 0.22 | 0.33 |
| 96 | 8.49 | O 79% | 0.28 | −0.09 | 0.31 | 0.17 |
| 97 | 8.52 | O 74% | 0.27 | 0.02 | 0.20 | 0.16 |
| 98 | 8.61 | O 84% | −0.01 | 0.16 | 0.05 | 0.07 |
| 99 | 8.66 | O 81% | 0.21 | 0.22 | 0.24 | 0.22 |
| 100 | 8.69 | O 68% | 0.21 | 0.30 | 0.20 | 0.24 |
| 101 | 8.76 | O 74% | 0.11 | −0.07 | 0.06 | 0.03 |
| 102 | 8.94 | O 64% | 0.08 | 0.04 | 0.11 | 0.08 |
| 103 | 8.97 | O 77% | 0.17 | 0.16 | 0.13 | 0.15 |
| 104 | 9.03 | O 76% | 0.04 | 0.24 | 0.25 | 0.18 |
| 105 | 9.16 | O 71% | 0.17 | −0.11 | 0.04 | 0.03 |
| 106 | 9.27 | O 81% | 0.26 | 0.25 | 0.24 | 0.25 |
| 107 | 9.35 | O 74% | 0.35 | 0.29 | 0.33 | 0.33 |
| 108 | 9.51 | O 77% | 0.32 | −0.21 | −0.28 | −0.06 |
| 109 | 9.53 | O 79% | −0.01 | −0.09 | −0.15 | −0.08 |
| 110 | 9.61 | O 81% | 0.22 | −0.05 | −0.16 | 0.00 |
| 111 | 9.66 | O 74% | 0.03 | 0.16 | 0.13 | 0.11 |
| 112 | 9.78 | O 72% | 0.18 | 0.08 | −0.03 | 0.08 |
| 113 | 9.79 | O 75% | 0.25 | −0.54 | −0.42 | −0.24 |
| 114 | 9.85 | O 80% | 0.12 | 0.01 | −0.06 | 0.03 |
| 115 | 9.92 | O 67% | 0.39 | 0.17 | −0.04 | 0.17 |
| 116 | 9.94 | O 75% | −0.06 | −0.04 | 0.01 | −0.03 |
| 117 | 10.02 | O 76% | 0.16 | 0.06 | −0.03 | 0.06 |
| 118 | 10.06 | O 79% | 0.04 | 0.02 | 0.13 | 0.06 |
| 119 | 10.15 | O 75% | 0.11 | 0.02 | 0.01 | 0.05 |
| 120 | 10.34 | O 58% | 0.32 | 0.12 | 0.15 | 0.20 |
| 121 | 11.04 | O 57% | 0.64 | 0.40 | 0.38 | 0.47 |
| 122 | 11.19 | O 56% | 0.80 | 0.53 | 0.44 | 0.59 |
| 123 | 13.49 | O 78% | −0.29 | 0.59 | 0.54 | 0.28 |
| 124 | 13.71 | O 71% | 0.11 | 0.69 | 0.76 | 0.52 |
| 125 | 14.12 | O 68% | 0.22 | 0.74 | 0.55 | 0.50 |
| 126 | 14.28 | O 80% | 0.16 | 0.79 | 0.80 | 0.58 |
| 127 | 14.43 | O 75% | 0.13 | 0.76 | 0.70 | 0.53 |
| 128 | 14.55 | O 65% | 0.19 | 0.78 | 0.75 | 0.57 |
| 129 | 14.89 | O 83% | 0.12 | 0.55 | 0.50 | 0.39 |
| 130 | 14.97 | O 78% | 0.20 | 0.76 | 0.64 | 0.53 |
| 131 | 15.27 | O 62% | 0.11 | 0.53 | 0.53 | 0.39 |
| 132 | 15.44 | O 62% | 0.15 | 0.54 | 0.49 | 0.39 |
| 133 | 15.81 | O 60% | 0.16 | 0.46 | 0.37 | 0.33 |
| 134 | 15.98 | O 64% | 0.06 | 0.61 | 0.54 | 0.40 |
| 135 | 16.16 | O 55% | 0.14 | 0.49 | 0.48 | 0.37 |
| 136 | 16.20 | O 77% | 0.19 | 0.60 | 0.52 | 0.43 |
| 137 | 16.29 | O 65% | 0.23 | 0.57 | 0.52 | 0.44 |
| 138 | 16.42 | O 59% | 0.21 | 0.58 | 0.62 | 0.47 |
| 139 | 16.48 | O 65% | 0.23 | 0.58 | 0.50 | 0.44 |
| 140 | 16.51 | O 59% | 0.13 | 0.44 | 0.40 | 0.32 |
| 141 | 16.65 | O 60% | 0.28 | 0.48 | 0.45 | 0.41 |
| 142 | 16.71 | O 70% | 0.27 | 0.50 | 0.48 | 0.42 |
| 143 | 16.81 | O 54% | 0.20 | 0.63 | 0.60 | 0.48 |
| 144 | 16.82 | O 56% | 0.17 | 0.45 | 0.46 | 0.36 |
| 145 | 18.91 | O 78% | 0.32 | 0.64 | 0.65 | 0.54 |
| 146 | 18.92 | O 79% | 0.38 | 0.66 | 0.67 | 0.57 |
| 147 | 21.22 | O 78% | 0.13 | 0.31 | 0.33 | 0.25 |
| 148 | 21.49 | O 78% | 0.16 | 0.39 | 0.36 | 0.30 |
| 149 | 22.44 | O 75% | 0.21 | 0.40 | 0.36 | 0.32 |
| 150 | 22.56 | O 76% | 0.16 | 0.40 | 0.33 | 0.30 |
| 151 | 23.14 | O 73% | 0.09 | 0.24 | 0.22 | 0.18 |
| 152 | 23.50 | O 72% | 0.03 | 0.30 | 0.31 | 0.21 |
| 153 | 24.29 | O 75% | 0.02 | 0.19 | 0.25 | 0.15 |
| 154 | 24.41 | O 74% | 0.05 | 0.21 | 0.23 | 0.16 |
| 155 | 24.65 | O 73% | 0.11 | 0.18 | 0.23 | 0.17 |
| 156 | 24.81 | O 76% | 0.06 | 0.17 | 0.18 | 0.14 |
| 157 | 25.03 | O 76% | −0.01 | 0.10 | 0.10 | 0.06 |
| 158 | 25.42 | O 78% | 0.05 | 0.19 | 0.21 | 0.15 |
| 159 | 25.55 | O 78% | 0.11 | 0.25 | 0.21 | 0.19 |
| 160 | 25.67 | O 82% | 0.14 | 0.15 | 0.13 | 0.14 |
| 161 | 25.83 | O 83% | 0.14 | 0.08 | 0.09 | 0.10 |
| 162 | 26.12 | O 82% | 0.12 | 0.12 | 0.15 | 0.13 |
| 163 | 26.16 | O 89% | 0.11 | 0.07 | 0.08 | 0.09 |
| 164 | 26.31 | O 83% | 0.11 | 0.21 | 0.12 | 0.15 |
| 165 | 26.36 | O 84% | 0.19 | 0.20 | 0.12 | 0.17 |
| 166 | 26.54 | O 80% | 0.16 | 0.21 | 0.13 | 0.17 |
| 167 | 28.17 | O 72% | 0.07 | 0.21 | 0.16 | 0.15 |
| 168 | 28.90 | O 74% | 0.13 | 0.32 | 0.24 | 0.23 |
| 169 | 29.15 | O 81% | 0.03 | 0.16 | 0.10 | 0.10 |
| 170 | 29.40 | O 86% | −0.01 | 0.23 | 0.16 | 0.12 |
| 171 | 29.52 | O 86% | 0.07 | 0.27 | 0.21 | 0.18 |
| 172 | 29.67 | O 79% | 0.05 | 0.12 | 0.04 | 0.07 |
| 173 | 29.84 | O 82% | 0.07 | 0.22 | 0.16 | 0.15 |
| 174 | 29.94 | O 80% | 0.09 | 0.15 | 0.12 | 0.12 |
| 175 | 29.98 | O 80% | 0.05 | 0.26 | 0.17 | 0.16 |
| 176 | 30.15 | O 80% | 0.10 | 0.18 | 0.12 | 0.13 |
| 177 | 30.34 | O 83% | 0.11 | 0.28 | 0.19 | 0.19 |
| 178 | 30.43 | O 82% | 0.12 | 0.31 | 0.24 | 0.22 |
| 179 | 30.84 | O 80% | 0.13 | 0.19 | 0.13 | 0.15 |
| 180 | 31.04 | O 81% | 0.08 | 0.27 | 0.23 | 0.19 |

Over the whole mesh, with the branches numbered by frequency at each wave vector:

| Branch | Range (THz) | Mean γ | Its standard deviation | Heat capacity at 300 K (k) | Mostly |
| --- | --- | --- | --- | --- | --- |
| 1 | 0.18i to 0.61 | 1.26 | 3.62 | 0.953 | Au 47% |
| 2 | 0.19 to 0.69 | 0.25 | 2.09 | 0.999 | Au 52% |
| 3 | 0.38 to 0.76 | −0.26 | 1.94 | 0.999 | Au 52% |
| 4 | 0.62 to 0.82 | −0.48 | 1.20 | 0.999 | Au 54% |
| 5 | 0.74 to 0.89 | −0.14 | 1.07 | 0.999 | Au 55% |
| 6 | 0.79 to 0.99 | −0.14 | 0.98 | 0.998 | Au 57% |
| 7 | 0.87 to 1.07 | 0.22 | 0.69 | 0.998 | Au 58% |
| 8 | 0.94 to 1.13 | 0.23 | 0.80 | 0.998 | Au 59% |
| 9 | 1.00 to 1.21 | 0.43 | 0.89 | 0.998 | Au 62% |
| 10 | 1.07 to 1.24 | 0.33 | 0.63 | 0.997 | Au 66% |
| 11 | 1.18 to 1.31 | 0.50 | 0.50 | 0.997 | Au 68% |
| 12 | 1.27 to 1.41 | 0.50 | 0.48 | 0.996 | Au 66% |
| 13 | 1.34 to 1.48 | 0.40 | 0.59 | 0.996 | Au 58% |
| 14 | 1.39 to 1.53 | 0.56 | 0.54 | 0.995 | Au 58% |
| 15 | 1.46 to 1.59 | 0.66 | 0.46 | 0.995 | Au 58% |
| 16 | 1.49 to 1.71 | 0.82 | 0.35 | 0.994 | Au 53% |
| 17 | 1.56 to 1.76 | 0.96 | 0.47 | 0.994 | Au 55% |
| 18 | 1.64 to 1.80 | 0.93 | 0.46 | 0.994 | Au 56% |
| 19 | 1.71 to 1.90 | 0.91 | 0.40 | 0.993 | Au 56% |
| 20 | 1.75 to 1.93 | 0.87 | 0.37 | 0.993 | Au 55% |
| 21 | 1.84 to 1.98 | 0.87 | 0.34 | 0.992 | Au 53% |
| 22 | 1.88 to 2.03 | 1.06 | 0.33 | 0.992 | Au 53% |
| 23 | 1.93 to 2.08 | 1.16 | 0.25 | 0.992 | Au 55% |
| 24 | 1.98 to 2.11 | 1.27 | 0.28 | 0.991 | Au 55% |
| 25 | 2.04 to 2.21 | 1.25 | 0.32 | 0.991 | Au 54% |
| 26 | 2.07 to 2.26 | 1.34 | 0.41 | 0.990 | Au 52% |
| 27 | 2.12 to 2.30 | 1.25 | 0.38 | 0.990 | Au 52% |
| 28 | 2.18 to 2.31 | 1.19 | 0.31 | 0.989 | Au 51% |
| 29 | 2.23 to 2.36 | 1.23 | 0.25 | 0.989 | Au 56% |
| 30 | 2.26 to 2.40 | 1.28 | 0.38 | 0.989 | Au 53% |
| 31 | 2.31 to 2.47 | 1.27 | 0.34 | 0.988 | Au 52% |
| 32 | 2.36 to 2.52 | 1.08 | 0.48 | 0.988 | Au 44% |
| 33 | 2.42 to 2.58 | 1.10 | 0.36 | 0.987 | Au 42% |
| 34 | 2.48 to 2.61 | 1.15 | 0.42 | 0.986 | Au 42% |
| 35 | 2.53 to 2.66 | 1.21 | 0.46 | 0.986 | Au 45% |
| 36 | 2.57 to 2.72 | 1.21 | 0.37 | 0.985 | Au 46% |
| 37 | 2.61 to 2.76 | 1.10 | 0.34 | 0.985 | Au 35% |
| 38 | 2.71 to 2.82 | 1.39 | 0.61 | 0.984 | O 30% |
| 39 | 2.77 to 2.86 | 1.34 | 0.45 | 0.983 | O 31% |
| 40 | 2.81 to 2.92 | 1.07 | 0.32 | 0.983 | Au 32% |
| 41 | 2.89 to 3.00 | 0.95 | 0.24 | 0.982 | O 34% |
| 42 | 2.95 to 3.07 | 0.93 | 0.25 | 0.981 | O 38% |
| 43 | 3.01 to 3.16 | 1.00 | 0.31 | 0.980 | O 45% |
| 44 | 3.08 to 3.26 | 0.86 | 0.22 | 0.979 | O 49% |
| 45 | 3.15 to 3.35 | 0.97 | 0.24 | 0.978 | O 49% |
| 46 | 3.22 to 3.45 | 1.02 | 0.30 | 0.976 | O 45% |
| 47 | 3.33 to 3.51 | 1.07 | 0.34 | 0.975 | O 43% |
| 48 | 3.37 to 3.57 | 1.08 | 0.36 | 0.974 | O 42% |
| 49 | 3.42 to 3.67 | 0.88 | 0.29 | 0.973 | O 45% |
| 50 | 3.52 to 3.76 | 0.80 | 0.24 | 0.972 | O 48% |
| 51 | 3.60 to 3.89 | 0.72 | 0.22 | 0.971 | O 51% |
| 52 | 3.65 to 3.93 | 0.68 | 0.20 | 0.969 | O 51% |
| 53 | 3.80 to 4.04 | 0.55 | 0.18 | 0.968 | O 51% |
| 54 | 3.97 to 4.13 | 0.42 | 0.16 | 0.966 | O 53% |
| 55 | 4.06 to 4.19 | 0.34 | 0.15 | 0.964 | O 56% |
| 56 | 4.13 to 4.31 | 0.45 | 0.18 | 0.963 | O 58% |
| 57 | 4.25 to 4.45 | 0.20 | 0.18 | 0.961 | O 61% |
| 58 | 4.35 to 4.57 | 0.39 | 0.15 | 0.958 | O 62% |
| 59 | 4.51 to 4.68 | 0.49 | 0.18 | 0.956 | O 60% |
| 60 | 4.59 to 4.85 | 0.47 | 0.17 | 0.954 | O 66% |
| 61 | 4.81 to 4.95 | 0.26 | 0.10 | 0.950 | O 66% |
| 62 | 4.91 to 5.05 | 0.30 | 0.13 | 0.949 | O 66% |
| 63 | 4.98 to 5.15 | 0.24 | 0.17 | 0.947 | O 69% |
| 64 | 5.07 to 5.25 | 0.39 | 0.21 | 0.945 | O 66% |
| 65 | 5.16 to 5.32 | 0.20 | 0.21 | 0.943 | O 64% |
| 66 | 5.23 to 5.39 | 0.36 | 0.18 | 0.942 | O 63% |
| 67 | 5.36 to 5.57 | 0.09 | 0.24 | 0.939 | O 68% |
| 68 | 5.42 to 5.66 | 0.06 | 0.17 | 0.937 | O 72% |
| 69 | 5.46 to 5.70 | 0.01 | 0.12 | 0.935 | O 74% |
| 70 | 5.60 to 5.86 | 0.06 | 0.10 | 0.933 | O 75% |
| 71 | 5.74 to 5.96 | 0.05 | 0.13 | 0.930 | O 80% |
| 72 | 5.85 to 6.06 | 0.17 | 0.13 | 0.927 | O 78% |
| 73 | 5.98 to 6.20 | 0.27 | 0.14 | 0.925 | O 75% |
| 74 | 6.15 to 6.30 | 0.26 | 0.10 | 0.922 | O 78% |
| 75 | 6.21 to 6.46 | 0.18 | 0.13 | 0.918 | O 71% |
| 76 | 6.30 to 6.57 | 0.07 | 0.13 | 0.915 | O 76% |
| 77 | 6.49 to 6.70 | −0.01 | 0.11 | 0.912 | O 77% |
| 78 | 6.60 to 6.79 | −0.02 | 0.13 | 0.909 | O 77% |
| 79 | 6.68 to 6.85 | 0.03 | 0.11 | 0.907 | O 78% |
| 80 | 6.80 to 6.94 | 0.09 | 0.09 | 0.905 | O 78% |
| 81 | 6.89 to 7.04 | 0.12 | 0.09 | 0.903 | O 78% |
| 82 | 6.98 to 7.11 | 0.13 | 0.11 | 0.901 | O 76% |
| 83 | 7.05 to 7.18 | 0.12 | 0.12 | 0.898 | O 76% |
| 84 | 7.13 to 7.27 | 0.11 | 0.11 | 0.896 | O 77% |
| 85 | 7.17 to 7.34 | 0.13 | 0.09 | 0.894 | O 78% |
| 86 | 7.26 to 7.42 | 0.15 | 0.10 | 0.892 | O 76% |
| 87 | 7.36 to 7.51 | 0.19 | 0.09 | 0.890 | O 78% |
| 88 | 7.45 to 7.60 | 0.19 | 0.08 | 0.888 | O 79% |
| 89 | 7.54 to 7.73 | 0.20 | 0.07 | 0.885 | O 78% |
| 90 | 7.63 to 7.80 | 0.19 | 0.09 | 0.882 | O 79% |
| 91 | 7.74 to 7.92 | 0.23 | 0.08 | 0.879 | O 80% |
| 92 | 7.82 to 8.00 | 0.25 | 0.09 | 0.876 | O 84% |
| 93 | 7.94 to 8.15 | 0.26 | 0.10 | 0.873 | O 83% |
| 94 | 8.00 to 8.23 | 0.37 | 0.13 | 0.870 | O 85% |
| 95 | 8.16 to 8.38 | 0.41 | 0.19 | 0.866 | O 83% |
| 96 | 8.34 to 8.54 | 0.34 | 0.21 | 0.862 | O 80% |
| 97 | 8.48 to 8.59 | 0.07 | 0.10 | 0.858 | O 76% |
| 98 | 8.57 to 8.69 | 0.17 | 0.09 | 0.855 | O 77% |
| 99 | 8.63 to 8.74 | 0.16 | 0.09 | 0.853 | O 73% |
| 100 | 8.69 to 8.83 | 0.06 | 0.09 | 0.851 | O 72% |
| 101 | 8.76 to 8.89 | 0.12 | 0.09 | 0.849 | O 71% |
| 102 | 8.86 to 8.97 | 0.10 | 0.08 | 0.846 | O 69% |
| 103 | 8.92 to 9.06 | 0.10 | 0.08 | 0.844 | O 74% |
| 104 | 8.98 to 9.14 | 0.11 | 0.09 | 0.842 | O 75% |
| 105 | 9.04 to 9.24 | 0.10 | 0.10 | 0.839 | O 77% |
| 106 | 9.15 to 9.32 | 0.16 | 0.10 | 0.836 | O 77% |
| 107 | 9.25 to 9.45 | 0.16 | 0.08 | 0.833 | O 78% |
| 108 | 9.32 to 9.50 | 0.10 | 0.11 | 0.831 | O 78% |
| 109 | 9.42 to 9.58 | 0.00 | 0.09 | 0.828 | O 78% |
| 110 | 9.49 to 9.65 | 0.03 | 0.10 | 0.826 | O 78% |
| 111 | 9.55 to 9.71 | 0.00 | 0.11 | 0.823 | O 77% |
| 112 | 9.64 to 9.78 | −0.01 | 0.12 | 0.821 | O 77% |
| 113 | 9.70 to 9.84 | −0.04 | 0.07 | 0.819 | O 76% |
| 114 | 9.76 to 9.88 | 0.02 | 0.09 | 0.817 | O 74% |
| 115 | 9.82 to 9.93 | 0.08 | 0.10 | 0.815 | O 71% |
| 116 | 9.89 to 10.04 | 0.04 | 0.07 | 0.813 | O 74% |
| 117 | 9.97 to 10.11 | 0.00 | 0.07 | 0.810 | O 74% |
| 118 | 10.04 to 10.17 | −0.02 | 0.07 | 0.808 | O 77% |
| 119 | 10.14 to 10.28 | 0.00 | 0.06 | 0.805 | O 73% |
| 120 | 10.28 to 10.40 | 0.17 | 0.05 | 0.800 | O 64% |
| 121 | 10.93 to 11.08 | 0.43 | 0.05 | 0.777 | O 55% |
| 122 | 11.14 to 11.22 | 0.66 | 0.04 | 0.771 | O 60% |
| 123 | 13.49 to 13.56 | 0.26 | 0.01 | 0.686 | O 74% |
| 124 | 13.70 to 13.74 | 0.55 | 0.01 | 0.679 | O 74% |
| 125 | 14.07 to 14.15 | 0.51 | 0.01 | 0.665 | O 72% |
| 126 | 14.25 to 14.32 | 0.57 | 0.01 | 0.659 | O 75% |
| 127 | 14.43 to 14.53 | 0.56 | 0.01 | 0.651 | O 72% |
| 128 | 14.52 to 14.59 | 0.55 | 0.01 | 0.649 | O 69% |
| 129 | 14.83 to 14.99 | 0.43 | 0.02 | 0.636 | O 79% |
| 130 | 14.95 to 15.08 | 0.48 | 0.02 | 0.631 | O 71% |
| 131 | 15.18 to 15.31 | 0.42 | 0.01 | 0.623 | O 76% |
| 132 | 15.37 to 15.68 | 0.40 | 0.01 | 0.613 | O 65% |
| 133 | 15.67 to 15.81 | 0.34 | 0.01 | 0.604 | O 57% |
| 134 | 15.90 to 16.02 | 0.39 | 0.01 | 0.597 | O 66% |
| 135 | 15.98 to 16.18 | 0.39 | 0.01 | 0.593 | O 66% |
| 136 | 16.10 to 16.29 | 0.38 | 0.02 | 0.588 | O 64% |
| 137 | 16.22 to 16.34 | 0.44 | 0.03 | 0.585 | O 64% |
| 138 | 16.31 to 16.44 | 0.43 | 0.03 | 0.581 | O 67% |
| 139 | 16.43 to 16.55 | 0.40 | 0.01 | 0.577 | O 57% |
| 140 | 16.51 to 16.64 | 0.41 | 0.03 | 0.574 | O 53% |
| 141 | 16.60 to 16.72 | 0.40 | 0.03 | 0.571 | O 53% |
| 142 | 16.68 to 16.83 | 0.41 | 0.02 | 0.567 | O 63% |
| 143 | 16.78 to 16.90 | 0.40 | 0.03 | 0.565 | O 63% |
| 144 | 16.84 to 16.99 | 0.44 | 0.03 | 0.562 | O 64% |
| 145 | 18.78 to 19.56 | 0.52 | 0.03 | 0.483 | O 79% |
| 146 | 18.91 to 20.28 | 0.48 | 0.06 | 0.473 | O 78% |
| 147 | 20.13 to 21.51 | 0.36 | 0.06 | 0.430 | O 78% |
| 148 | 20.47 to 22.78 | 0.31 | 0.06 | 0.404 | O 78% |
| 149 | 21.70 to 23.09 | 0.26 | 0.04 | 0.379 | O 76% |
| 150 | 22.31 to 23.43 | 0.23 | 0.03 | 0.362 | O 75% |
| 151 | 23.05 to 23.61 | 0.21 | 0.03 | 0.349 | O 73% |
| 152 | 23.47 to 24.06 | 0.21 | 0.04 | 0.340 | O 73% |
| 153 | 23.66 to 24.35 | 0.16 | 0.03 | 0.330 | O 75% |
| 154 | 24.19 to 24.62 | 0.16 | 0.03 | 0.320 | O 74% |
| 155 | 24.54 to 24.96 | 0.13 | 0.02 | 0.310 | O 75% |
| 156 | 24.86 to 25.29 | 0.12 | 0.02 | 0.301 | O 75% |
| 157 | 25.06 to 25.60 | 0.14 | 0.03 | 0.294 | O 77% |
| 158 | 25.37 to 25.64 | 0.14 | 0.03 | 0.290 | O 80% |
| 159 | 25.53 to 25.78 | 0.13 | 0.03 | 0.287 | O 81% |
| 160 | 25.68 to 26.02 | 0.12 | 0.03 | 0.282 | O 81% |
| 161 | 25.85 to 26.13 | 0.13 | 0.03 | 0.278 | O 83% |
| 162 | 26.05 to 26.20 | 0.13 | 0.03 | 0.276 | O 84% |
| 163 | 26.17 to 26.30 | 0.13 | 0.02 | 0.273 | O 83% |
| 164 | 26.27 to 26.40 | 0.15 | 0.02 | 0.271 | O 83% |
| 165 | 26.36 to 26.64 | 0.16 | 0.01 | 0.267 | O 80% |
| 166 | 26.55 to 27.25 | 0.19 | 0.02 | 0.260 | O 81% |
| 167 | 28.18 to 28.43 | 0.15 | 0.01 | 0.227 | O 72% |
| 168 | 28.91 to 29.09 | 0.23 | 0.01 | 0.212 | O 73% |
| 169 | 29.16 to 29.29 | 0.09 | 0.01 | 0.208 | O 79% |
| 170 | 29.34 to 29.41 | 0.12 | 0.01 | 0.205 | O 87% |
| 171 | 29.50 to 29.56 | 0.17 | 0.02 | 0.202 | O 85% |
| 172 | 29.55 to 29.65 | 0.12 | 0.02 | 0.201 | O 82% |
| 173 | 29.78 to 29.88 | 0.13 | 0.06 | 0.196 | O 81% |
| 174 | 29.82 to 29.96 | 0.16 | 0.05 | 0.195 | O 81% |
| 175 | 29.98 to 30.10 | 0.14 | 0.02 | 0.193 | O 80% |
| 176 | 30.11 to 30.30 | 0.09 | 0.02 | 0.189 | O 79% |
| 177 | 30.31 to 30.45 | 0.21 | 0.01 | 0.186 | O 83% |
| 178 | 30.34 to 30.76 | 0.20 | 0.02 | 0.183 | O 82% |
| 179 | 30.63 to 31.29 | 0.18 | 0.01 | 0.178 | O 81% |
| 180 | 30.93 to 31.74 | 0.18 | 0.01 | 0.170 | O 79% |

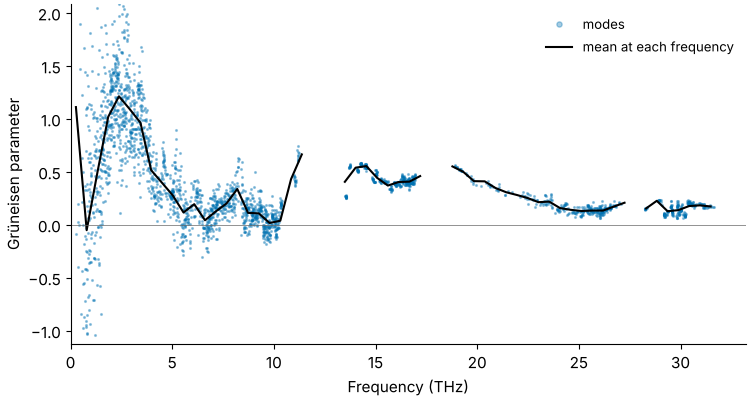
The volume Grüneisen parameters of 2,500 modes of S529 picked at random from the mesh, of which 23 lie outside the plot. A positive one softens as the crystal swells. Modes with a negative one hold 11.6% of the heat capacity at 300 K.

#### Expansion to first order

Warming at a fixed cell builds up a thermal pressure, positive in compression, whose slope with temperature is Σ c·γᵢ/V over the modes, where c is a mode's heat capacity. Letting the cell yield turns that into α = S·Σ c·γ/V. At 300 K, Cv = 2.2787 k per atom and V = 15.454 Å³ per atom, so Cv/V = 2.0358 MPa/K.

| Direction | γ, weighted by heat capacity | Thermal pressure's slope (MPa/K) | α (10⁻⁶/K) |
| --- | --- | --- | --- |
| xx | 0.612 | 1.246 | 94.60 |
| yy | 0.322 | 0.655 | −37.06 |
| zz | 0.431 | 0.877 | −4.22 |
| yz | 0.027 | 0.055 | 6.24 |
| xz | 0.146 | 0.298 | 48.65 |
| xy | 0.186 | 0.379 | 31.63 |

The first three add up to a volume coefficient of 53.3×10⁻⁶/K, and the shears are engineering strains. The tensor's principal values are −38.9, −9.9, 102.1×10⁻⁶/K. Zero-point motion alone swells the static cell by 0.57% in volume. The heat capacity at constant pressure adds T·V·α·C·α, which is 0.0392 k per atom at 300 K.

| T (K) | γ = αBV/Cv | α along a (10⁻⁶/K) | along b | along c | α volume | Volume over the static one (%) | Cp (J/(K mol of atoms)) |
| --- | --- | --- | --- | --- | --- | --- | --- |
| 30 | 1.163 | 26.87 | −1.39 | 4.98 | 15.80 | 0.587 | 3.318 |
| 40 | 1.208 | 40.41 | −0.58 | 1.58 | 22.93 | 0.607 | 4.640 |
| 50 | 1.197 | 51.36 | 0.05 | −1.47 | 28.53 | 0.632 | 5.834 |
| 75 | 1.096 | 69.90 | 0.98 | −6.91 | 37.71 | 0.716 | 8.439 |
| 100 | 0.994 | 80.37 | 1.41 | −9.84 | 42.90 | 0.818 | 10.598 |
| 125 | 0.917 | 86.38 | 1.66 | −11.26 | 46.09 | 0.929 | 12.367 |
| 150 | 0.859 | 89.87 | 1.87 | −11.86 | 48.21 | 1.047 | 13.830 |
| 200 | 0.778 | 93.11 | 2.26 | −11.97 | 50.80 | 1.295 | 16.131 |
| 250 | 0.724 | 94.23 | 2.62 | −11.63 | 52.32 | 1.554 | 17.889 |
| 300 | 0.686 | 94.58 | 2.94 | −11.23 | 53.31 | 1.818 | 19.272 |

Under 30 K the mesh is too coarse for the few modes that count. By 350 K the strain from warming has passed 1.7% in the mean or 3% in one direction, and a theory of first order gives no value.

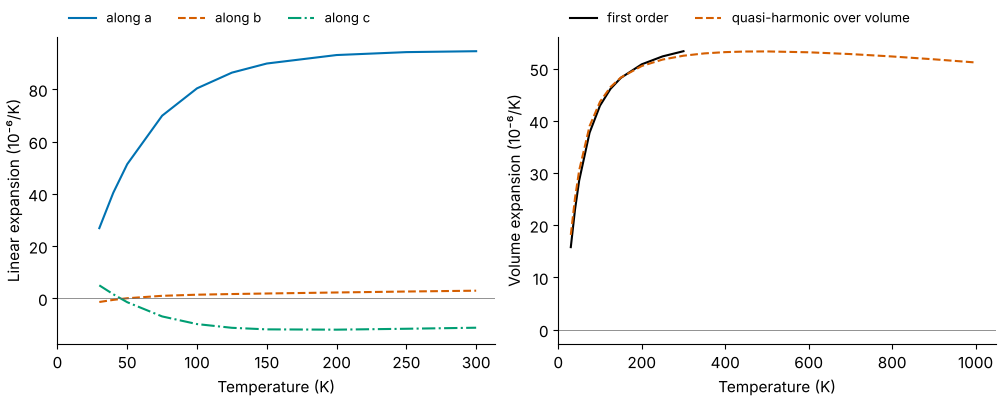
The coefficients of thermal expansion of S529, along the conventional cell's axes to first order (left) and of its volume (right). The first-order curves end before the strain from warming passes 1.7% in the mean or 3% in one direction. The quasi-harmonic curve ends where its least free energy leaves the volumes in the fit, or at 1,000 K.

#### The quasi-harmonic approximation over volume

At each of these volumes the cell's shape and the atoms were relaxed in the static potential, and the phonons were calculated again. Energies are in meV per atom, the static one being measured from the static minimum.

| Change (%) | Volume (Å³/atom) | Static energy | Static pressure (GPa) | Lowest mode (THz) | Mean (THz) | Phonons' free energy at 0 K | 300 K | 600 K | 900 K | In the fit |
| --- | --- | --- | --- | --- | --- | --- | --- | --- | --- | --- |
| −3.5 | 14.913 | 1.56 | 0.927 | 0.13i | 10.788 | 66.92 | 25.18 | −78.61 | −218.74 | no |
| −2.0 | 15.145 | 0.52 | 0.536 | 0.19i | 10.744 | 66.65 | 24.03 | −80.87 | −222.12 | yes |
| −1.0 | 15.300 | 0.13 | 0.269 | 0.17i | 10.721 | 66.51 | 23.58 | −81.73 | −223.38 | yes |
| 0.0 | 15.454 | 0.00 | 0.000 | 0.18i | 10.696 | 66.35 | 23.00 | −82.85 | −225.05 | yes |
| 1.0 | 15.609 | 0.13 | −0.264 | 0.17i | 10.672 | 66.21 | 22.53 | −83.75 | −226.39 | yes |
| 2.0 | 15.763 | 0.40 | −0.491 | 0.20i | 10.652 | 66.08 | 22.08 | −84.59 | −227.64 | yes |
| 3.5 | 15.995 | 1.36 | −0.837 | 0.20i | 10.622 | 65.89 | 21.60 | −85.49 | −228.96 | yes |
| 5.0 | 16.227 | 2.81 | −1.163 | 0.20i | 10.590 | 65.70 | 20.91 | −86.78 | −230.88 | yes |
| 7.0 | 16.536 | 5.43 | −1.545 | 0.20i | 10.553 | 65.47 | 20.11 | −88.31 | −233.14 | yes |
| 9.5 | 16.922 | 9.64 | −1.920 | 0.20i | 10.513 | 65.22 | 19.12 | −90.18 | −235.92 | yes |

Modes that are imaginary or under 0.1 THz are left out of the sums, and take their entropy with them. So the fit uses the longest run of volumes round the static one in which a real lowest mode keeps a third of its frequency, the share that is left out changes by under 0.05%, the cell relaxed, and the results lie on smooth curves.

The static energy is fitted by a third-order Birch–Murnaghan curve, which gives the calculated pressures within 0.06 GPa, and the phonons' free energy by a parabola, which misses it at 300 K by at most 0.093 meV per atom. Their sum F is least at the equilibrium volume. There B = V·∂²F/∂V², α = (∂s/∂V)/B with s the entropy, and Cp = Cv + T·V·B·α².

| T (K) | Volume (Å³/atom) | B (GPa) | α volume (10⁻⁶/K) | The same to first order | Cp (J/(K mol of atoms)) |
| --- | --- | --- | --- | --- | --- |
| 0 | 15.5511 | 25.9 | 0.0 | 0.0 | 0.000 |
| 50 | 15.5618 | 25.8 | 30.5 | 28.5 | 5.854 |
| 75 | 15.5755 | 25.8 | 39.0 | 37.7 | 8.444 |
| 100 | 15.5915 | 25.7 | 43.6 | 42.9 | 10.588 |
| 125 | 15.6093 | 25.7 | 46.4 | 46.1 | 12.342 |
| 150 | 15.6280 | 25.6 | 48.3 | 48.2 | 13.792 |
| 200 | 15.6666 | 25.5 | 50.5 | 50.8 | 16.070 |
| 250 | 15.7066 | 25.5 | 51.7 | 52.3 | 17.805 |
| 300 | 15.7475 | 25.4 | 52.4 | 53.3 | 19.167 |
| 350 | 15.7893 | 25.3 | 52.9 | none | 20.246 |
| 400 | 15.8310 | 25.2 | 53.1 | none | 21.103 |
| 450 | 15.8732 | 25.2 | 53.3 | none | 21.790 |
| 500 | 15.9154 | 25.1 | 53.3 | none | 22.344 |
| 600 | 16.0003 | 25.0 | 53.1 | none | 23.169 |
| 700 | 16.0856 | 24.9 | 52.8 | none | 23.741 |
| 800 | 16.1700 | 24.9 | 52.3 | none | 24.155 |
| 900 | 16.2544 | 24.8 | 51.8 | none | 24.466 |
| 1000 | 16.3384 | 24.8 | 51.2 | none | 24.707 |

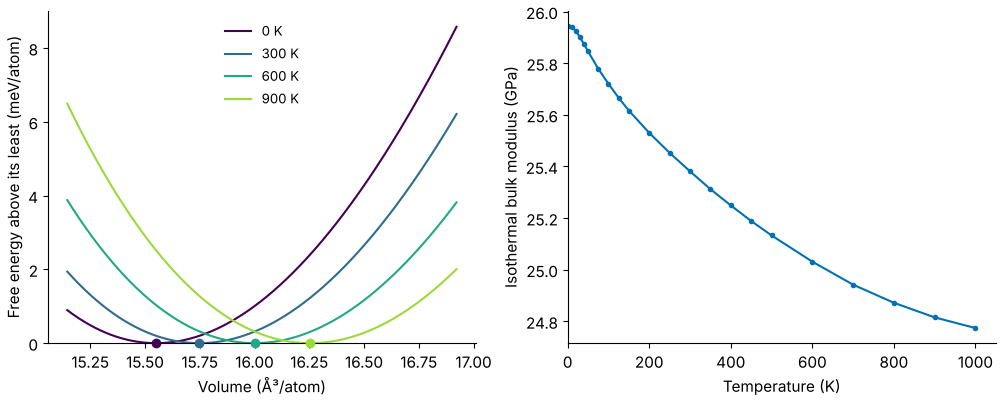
The fitted quasi-harmonic free energy of S529 against volume, each curve measured from its own lowest value, with a dot on each minimum that lies inside the range (left). The bulk modulus is the curvature at the minimum (right).

#### Error bars

The first-order calculation was repeated with a supercell of 1080 atoms, a mesh of 6×6×4 and strains of ±1.0%. Its lowest mode is 0.01 THz. At 300 K the two runs give the following.

| Run | α along a (10⁻⁶/K) | along b | along c | α volume | γ = αBV/Cv | Static B (GPa) | Cp (J/(K mol of atoms)) | Entropy (J/(K mol of atoms)) |
| --- | --- | --- | --- | --- | --- | --- | --- | --- |
| Main | 94.58 | 2.94 | −11.23 | 53.31 | 0.69 | 26.20 | 19.27 | 26.13 |
| Repeated | 146.56 | 28.69 | −70.48 | 64.47 | 0.84 | 26.47 | 19.50 | 26.16 |

The fit over volume was repeated without an outer volume.

| Fit | B (GPa) | α volume (10⁻⁶/K) |
| --- | --- | --- |
| All volumes | 25.38 | 52.45 |
| Without the smallest | 25.69 | 50.82 |
| Without the largest | 25.93 | 51.16 |

| Value | Source | Arithmetic | Change |
| --- | --- | --- | --- |
| Volume expansion, first order (10⁻⁶/K) | supercell, mesh and strain | 64.47 − 53.31 | 11.16 |
| Volume expansion, first order (10⁻⁶/K) | the two theories | 52.45 − 53.31 | −0.86 |
| Volume expansion, quasi-harmonic over volume (10⁻⁶/K) | the two theories | 53.31 − 52.45 | 0.86 |
| Volume expansion, quasi-harmonic over volume (10⁻⁶/K) | the fit's range | 50.82 − 52.45 | −1.63 |
| Grüneisen parameter, αBV/Cv | supercell, mesh and strain | 0.84 − 0.69 | 0.15 |
| Grüneisen parameter, αBV/Cv | the two theories | −0.86 × 0.0129, which is BV/Cv in 10⁶ K | −0.01 |
| Cp (J/(K mol of atoms)) | supercell, mesh and strain | 19.50 − 19.27 | 0.23 |
| Cp (J/(K mol of atoms)) | the expansion's bar | 2 × 11.19/150.94 × 0.33, which is Cp − Cv; 150.94 is the sum of the principal expansions without their signs | 0.05 |
| Vibrational entropy (J/(K mol of atoms)) | supercell, mesh and strain | 26.16 − 26.13 | 0.03 |
| Static bulk modulus (GPa) | supercell, mesh and strain | 26.47 − 26.20 | 0.27 |
| Bulk modulus, quasi-harmonic over volume (GPa) | the fit's range | 25.93 − 25.38 | 0.55 |

A value's bar is the root of the sum of the squares of its changes, and at least one in the last place that is printed.

### The polymorph's values

| At 300 K | Value | Error bar | The bar covers |
| --- | --- | --- | --- |
| Volume expansion, first order (10⁻⁶/K) | 53.3 | ±11.2 | supercell, mesh and strain; the two theories |
| Volume expansion, quasi-harmonic over volume (10⁻⁶/K) | 52.4 | ±1.8 | the two theories; the fit's range |
| Grüneisen parameter, αBV/Cv | 0.69 | ±0.15 | supercell, mesh and strain; the two theories |
| Cp (J/(K mol of atoms)) | 19.27 | ±0.24 | supercell, mesh and strain; the expansion's bar |
| Vibrational entropy (J/(K mol of atoms)) | 26.13 | ±0.03 | supercell, mesh and strain |
| Static bulk modulus (GPa) | 26.2 | ±0.3 | supercell, mesh and strain |
| Bulk modulus, quasi-harmonic over volume (GPa) | 25.4 | ±0.6 | the fit's range |
| Cp (J/(g K)) | 0.360 | ±0.004 | supercell, mesh and strain; the expansion's bar |
| Debye temperature of the hot limit, from the mean square frequency (K) | 867 | not calculated | nothing |

The linear expansion of S529 at 300 K, to first order and in 10⁻⁶/K, is:

| Run | Along a | Along b | Along c | Least principal value | Middle | Greatest |
| --- | --- | --- | --- | --- | --- | --- |
| Main | 94.6 | 2.9 | −11.2 | −38.9 | −9.9 | 102.1 |
| Repeated with other settings | 146.6 | 28.7 | −70.5 | −76.9 | −7.1 | 148.5 |

As a test, six supercells were drawn from the harmonic phonons' own distribution of displacements, with zero-point motion. This is the rms force that the harmonic constants miss in them, as a share of the whole, at the first of 100, 300 and 600 K where it passes 40%. The test's supercell is smaller than the phonons', and has harmonic constants of its own. A large share need not shift an element's mean frequency much.

| T (K) | All atoms of S529 | O | K | V | Ag | Au |
| --- | --- | --- | --- | --- | --- | --- |
| 100 | 19% | 19% | 26% | 18% | 44% | 21% |
| 600 | 41% | 43% | 58% | 35% | 78% | 43% |

No bar covers anharmonicity beyond the quasi-harmonic level or the functional's error. Over all directions, the two runs' linear expansions of S529 differ by up to 70.8 × 10⁻⁶/K, or 50% of the range of the main run's principal values, so the anisotropy isn't resolved. For these phonons DFT's structure of S529 was relaxed afresh in the learned potential, which changed it by 1.8% in volume and up to 0.41 Å in an atom's place. The phonons are those of the result, which can differ from the search's structure too. With the force constants interpolated between the supercell's own wave vectors, S529 has imaginary modes down to 0.24i THz, which are left out of any sum that meets them. At q = (−1/6, −1/6, 0) in the conventional cell's reciprocal axes, interpolation gives 0.24i THz, and a supercell that holds that wave vector gives 0.17 THz. So that mode is an artefact of the interpolation. In S529 41% of the rms force at 600 K isn't harmonic, so its values at that temperature and above are rough. For Ag in S529 44% of the rms force isn't harmonic at 100 K, so that element's motion is rough from there. No separate long-range electric term is added to the phonons, so the splitting of longitudinal from transverse optical modes is missing at Γ and rough near it. Values above room temperature assume that the phase survives.

The route over volume fits a parabola to the phonons' free energy and entropy. On the same volumes, other polynomials give:

| T (K) | Fit | Volume expansion (10⁻⁶/K) | Bulk modulus (GPa) |
| --- | --- | --- | --- |
| 300 | Parabola, as above | 52.4 | 25.4 |
| 300 | Cubic | 48.0 | 26.6 |
| 300 | Quartic | 47.3 | 26.3 |

So these quasi-harmonic values hang on the fit's order, which no bar covers. The higher orders also follow the noise more, so they don't replace the parabola's.

Further known sources of error: the form of the fit or interpolation.

## Thermal conductivity of the lattice of polymorph S529

The phonons here are calculated in the learned interatomic potential that was used for the structure search.

Phonons carry heat in two ways. Each mode travels as a particle until it is scattered, which gives κ = Σ c·v·v·τ/V from its heat capacity c, group velocity v and lifetime τ. Where branches lie closer together than their widths, heat also passes between them like a wave. That second part, the coherence, comes from the terms of the Green–Kubo formula that join two different branches at one wave vector, each weighted by a Lorentzian of their difference in frequency with the sum of their widths. It is negligible in simple crystals, but its share grows with temperature, and it can dominate in large or soft cells. Both need the modes' widths, and so the cubic part of the energy.

### Polymorph S529

The structure (60 atoms in the primitive cell) is at rest in the potential, and its harmonic constants come from a supercell of 2760 atoms.

#### How anharmonic it is

Six supercells were drawn at each temperature from the harmonic phonons' own distribution of displacements, with zero-point motion and without modes under 0.3 THz. The measure is the rms of the force that the harmonic constants miss, over the rms of the whole force. The test's supercell is smaller than the phonons', and has harmonic constants of its own. Perturbation theory is taken here to be rough where that passes 0.4.

| T (K) | All atoms | O | K | V | Ag | Au |
| --- | --- | --- | --- | --- | --- | --- |
| 100 | 0.187 | 0.185 | 0.256 | 0.185 | 0.436 | 0.211 |
| 300 | 0.295 | 0.309 | 0.373 | 0.267 | 0.678 | 0.303 |
| 600 | 0.409 | 0.434 | 0.576 | 0.354 | 0.779 | 0.426 |

#### Third-order force constants

Each atom of the primitive cell was moved by ±0.03 Å along each axis, together with each atom within 5.60 Å of it, in a supercell of 180 atoms. That took 99,360 supercells. From the force F on a third atom, Φ = −[F(+,+) − F(+,−) − F(−,+) + F(−,−)]/(4h²), where h is the step. The constants were kept for the 61,086 ordered sets of three atoms, the first in the primitive cell, that all lie within that range of one another. They should not depend on the order of the three, and averaging over the orders changed them by 0.39%. They should also sum to zero over any one atom, since moving the whole crystal costs nothing. The cut-off breaks that rule slightly, and restoring it changed them by 0.89%.

#### Widths

A mode decays into two others, or merges with one, at a rate given by the golden rule, and its width is that rate over 2π. The sum runs over a mesh of 60 wave vectors, of which 31 are distinct, with tetrahedra for the conservation of energy. Natural isotopes add a width that doesn't depend on temperature. Widths here are full widths in THz, and a lifetime is τ = 1/(2π × width). These are the optical modes at Γ. The rule fails for a mode that is wider than its frequency, and overstates the isotopes' width in a flat branch. No separate long-range electric term is added to the phonons, so the splitting of longitudinal from transverse optical modes is missing at Γ and rough near it.

| Mode | THz | Width at 100 K | 300 K | 600 K | From isotopes | Lifetime at 300 K (ps) |
| --- | --- | --- | --- | --- | --- | --- |
| 4 | 0.72 | 0.1757 | 0.5421 | overdamped | 0.0001 | 0.294 |
| 5 | 0.79 | 0.0689 | 0.2155 | 0.4333 | 0.0000 | 0.738 |
| 6 | 0.81 | 0.0461 | 0.1440 | 0.2896 | 0.0000 | 1.10 |
| 7 | 0.91 | 0.0295 | 0.0948 | 0.1913 | 0.0000 | 1.68 |
| 8 | 1.01 | 0.0278 | 0.0915 | 0.1853 | 0.0000 | 1.74 |
| 9 | 1.06 | 0.0852 | 0.2613 | 0.5241 | 0.0000 | 0.609 |
| 10 | 1.15 | 0.0477 | 0.1481 | 0.2978 | 0.0000 | 1.07 |
| 11 | 1.26 | 0.0209 | 0.0667 | 0.1346 | 0.0000 | 2.39 |
| 12 | 1.33 | 0.0596 | 0.1833 | 0.3678 | 0.0000 | 0.868 |
| 13 | 1.46 | 0.1112 | 0.3364 | 0.6735 | 0.0000 | 0.473 |
| 14 | 1.48 | 0.0940 | 0.2857 | 0.5726 | 0.0000 | 0.557 |
| 15 | 1.54 | 0.0284 | 0.0902 | 0.1819 | 0.0000 | 1.76 |
| 16 | 1.67 | 0.0498 | 0.1618 | 0.3271 | 0.0000 | 0.984 |
| 17 | 1.71 | 0.1233 | 0.3787 | 0.7603 | 0.0000 | 0.420 |
| 18 | 1.75 | 0.1018 | 0.3118 | 0.6256 | 0.0000 | 0.510 |
| 19 | 1.80 | 0.0575 | 0.1840 | 0.3712 | 0.0000 | 0.865 |
| 20 | 1.86 | 0.0541 | 0.1738 | 0.3508 | 0.0000 | 0.916 |
| 21 | 1.92 | 0.0520 | 0.1680 | 0.3395 | 0.0000 | 0.947 |
| 22 | 1.95 | 0.0469 | 0.1466 | 0.2951 | 0.0000 | 1.09 |
| 23 | 1.97 | 0.0486 | 0.1576 | 0.3192 | 0.0000 | 1.01 |
| 24 | 2.03 | 0.0329 | 0.1070 | 0.2166 | 0.0000 | 1.49 |
| 25 | 2.11 | 0.0258 | 0.0830 | 0.1677 | 0.0000 | 1.92 |
| 26 | 2.18 | 0.0432 | 0.1363 | 0.2745 | 0.0001 | 1.17 |
| 27 | 2.21 | 0.0655 | 0.2051 | 0.4129 | 0.0001 | 0.776 |
| 28 | 2.26 | 0.0543 | 0.1726 | 0.3483 | 0.0001 | 0.922 |
| 29 | 2.31 | 0.0561 | 0.1751 | 0.3526 | 0.0001 | 0.909 |
| 30 | 2.37 | 0.0525 | 0.1653 | 0.3330 | 0.0001 | 0.962 |
| 31 | 2.41 | 0.0698 | 0.2238 | 0.4523 | 0.0001 | 0.711 |
| 32 | 2.48 | 0.0650 | 0.2036 | 0.4099 | 0.0001 | 0.781 |
| 33 | 2.57 | 0.0537 | 0.1731 | 0.3500 | 0.0000 | 0.919 |
| 34 | 2.61 | 0.0866 | 0.2656 | 0.5330 | 0.0000 | 0.599 |
| 35 | 2.63 | 0.0568 | 0.1806 | 0.3643 | 0.0000 | 0.881 |
| 36 | 2.68 | 0.0645 | 0.2102 | 0.4254 | 0.0001 | 0.757 |
| 37 | 2.76 | 0.0842 | 0.2685 | 0.5414 | 0.0018 | 0.589 |
| 38 | 2.78 | 0.0746 | 0.2356 | 0.4751 | 0.0003 | 0.675 |
| 39 | 2.82 | 0.0771 | 0.2460 | 0.4967 | 0.0011 | 0.644 |
| 40 | 2.92 | 0.0535 | 0.1727 | 0.3503 | 0.0001 | 0.921 |
| 41 | 2.94 | 0.0828 | 0.2620 | 0.5284 | 0.0003 | 0.607 |
| 42 | 3.01 | 0.0696 | 0.2223 | 0.4490 | 0.0002 | 0.715 |
| 43 | 3.08 | 0.0843 | 0.2718 | 0.5495 | 0.0002 | 0.585 |
| 44 | 3.13 | 0.0818 | 0.2653 | 0.5369 | 0.0000 | 0.600 |
| 45 | 3.20 | 0.0927 | 0.2976 | 0.6012 | 0.0001 | 0.535 |
| 46 | 3.32 | 0.0928 | 0.2952 | 0.5958 | 0.0002 | 0.539 |
| 47 | 3.39 | 0.0856 | 0.2840 | 0.5771 | 0.0001 | 0.560 |
| 48 | 3.47 | 0.0825 | 0.2748 | 0.5583 | 0.0002 | 0.579 |
| 49 | 3.51 | 0.0790 | 0.2497 | 0.5035 | 0.0004 | 0.636 |
| 50 | 3.63 | 0.0954 | 0.3115 | 0.6303 | 0.0001 | 0.511 |
| 51 | 3.74 | 0.0610 | 0.1941 | 0.3918 | 0.0001 | 0.820 |
| 52 | 3.84 | 0.0875 | 0.2870 | 0.5821 | 0.0001 | 0.554 |
| 53 | 3.90 | 0.0958 | 0.3079 | 0.6226 | 0.0001 | 0.517 |
| 54 | 4.07 | 0.1099 | 0.3580 | 0.7254 | 0.0002 | 0.444 |
| 55 | 4.13 | 0.0871 | 0.2800 | 0.5665 | 0.0006 | 0.567 |
| 56 | 4.24 | 0.1356 | 0.4328 | 0.8742 | 0.0002 | 0.368 |
| 57 | 4.37 | 0.0762 | 0.2499 | 0.5073 | 0.0001 | 0.637 |
| 58 | 4.57 | 0.1282 | 0.4125 | 0.8351 | 0.0012 | 0.385 |
| 59 | 4.68 | 0.1009 | 0.3171 | 0.6409 | 0.0001 | 0.502 |
| 60 | 4.75 | 0.1090 | 0.3493 | 0.7079 | 0.0001 | 0.456 |
| 61 | 4.83 | 0.0902 | 0.2871 | 0.5817 | 0.0000 | 0.554 |
| 62 | 4.97 | 0.1360 | 0.4314 | 0.8728 | 0.0004 | 0.369 |
| 63 | 5.03 | 0.1096 | 0.3570 | 0.7264 | 0.0004 | 0.445 |
| 64 | 5.11 | 0.1062 | 0.3403 | 0.6911 | 0.0001 | 0.468 |
| 65 | 5.28 | 0.1160 | 0.3723 | 0.7551 | 0.0002 | 0.427 |
| 66 | 5.32 | 0.1128 | 0.3630 | 0.7370 | 0.0016 | 0.437 |
| 67 | 5.35 | 0.1037 | 0.3251 | 0.6578 | 0.0002 | 0.489 |
| 68 | 5.43 | 0.1030 | 0.3340 | 0.6793 | 0.0003 | 0.476 |
| 69 | 5.59 | 0.0990 | 0.3202 | 0.6520 | 0.0003 | 0.497 |
| 70 | 5.64 | 0.0968 | 0.3265 | 0.6697 | 0.0003 | 0.487 |
| 71 | 5.72 | 0.1034 | 0.3414 | 0.6976 | 0.0002 | 0.466 |
| 72 | 5.84 | 0.1306 | 0.4090 | 0.8275 | 0.0003 | 0.389 |
| 73 | 6.04 | 0.1447 | 0.4512 | 0.9129 | 0.0001 | 0.353 |
| 74 | 6.14 | 0.1014 | 0.3263 | 0.6654 | 0.0002 | 0.488 |
| 75 | 6.22 | 0.1018 | 0.3234 | 0.6589 | 0.0008 | 0.491 |
| 76 | 6.36 | 0.1061 | 0.3343 | 0.6775 | 0.0003 | 0.476 |
| 77 | 6.55 | 0.1534 | 0.4678 | 0.9445 | 0.0003 | 0.340 |
| 78 | 6.70 | 0.1299 | 0.4025 | 0.8155 | 0.0003 | 0.395 |
| 79 | 6.78 | 0.1181 | 0.3652 | 0.7412 | 0.0006 | 0.435 |
| 80 | 6.86 | 0.1744 | 0.5089 | 1.0236 | 0.0004 | 0.313 |
| 81 | 7.01 | 0.1193 | 0.3629 | 0.7370 | 0.0001 | 0.438 |
| 82 | 7.08 | 0.1076 | 0.3422 | 0.6979 | 0.0003 | 0.465 |
| 83 | 7.20 | 0.1121 | 0.3393 | 0.6875 | 0.0005 | 0.468 |
| 84 | 7.23 | 0.1292 | 0.3852 | 0.7765 | 0.0003 | 0.413 |
| 85 | 7.34 | 0.1068 | 0.3309 | 0.6730 | 0.0004 | 0.480 |
| 86 | 7.38 | 0.0969 | 0.3027 | 0.6166 | 0.0004 | 0.525 |
| 87 | 7.48 | 0.1250 | 0.3742 | 0.7564 | 0.0002 | 0.425 |
| 88 | 7.51 | 0.1306 | 0.3954 | 0.7990 | 0.0003 | 0.402 |
| 89 | 7.56 | 0.0882 | 0.2750 | 0.5609 | 0.0003 | 0.578 |
| 90 | 7.71 | 0.1502 | 0.4467 | 0.9009 | 0.0007 | 0.356 |
| 91 | 7.78 | 0.1251 | 0.3712 | 0.7498 | 0.0000 | 0.429 |
| 92 | 7.94 | 0.1183 | 0.3707 | 0.7561 | 0.0014 | 0.428 |
| 93 | 8.08 | 0.1153 | 0.3546 | 0.7200 | 0.0005 | 0.448 |
| 94 | 8.23 | 0.1004 | 0.3011 | 0.6113 | 0.0007 | 0.527 |
| 95 | 8.38 | 0.1081 | 0.3283 | 0.6673 | 0.0005 | 0.484 |
| 96 | 8.49 | 0.1235 | 0.3615 | 0.7308 | 0.0001 | 0.440 |
| 97 | 8.52 | 0.1290 | 0.3712 | 0.7470 | 0.0009 | 0.428 |
| 98 | 8.61 | 0.0964 | 0.2927 | 0.5974 | 0.0010 | 0.542 |
| 99 | 8.66 | 0.0902 | 0.2722 | 0.5570 | 0.0005 | 0.584 |
| 100 | 8.69 | 0.1456 | 0.4113 | 0.8245 | 0.0017 | 0.385 |
| 101 | 8.76 | 0.1088 | 0.3163 | 0.6409 | 0.0004 | 0.503 |
| 102 | 8.94 | 0.1297 | 0.3732 | 0.7518 | 0.0004 | 0.426 |
| 103 | 8.97 | 0.1113 | 0.3155 | 0.6366 | 0.0015 | 0.502 |
| 104 | 9.03 | 0.1215 | 0.3692 | 0.7498 | 0.0007 | 0.430 |
| 105 | 9.16 | 0.1350 | 0.3918 | 0.7893 | 0.0006 | 0.406 |
| 106 | 9.27 | 0.1095 | 0.3363 | 0.6868 | 0.0014 | 0.471 |
| 107 | 9.35 | 0.1118 | 0.3168 | 0.6394 | 0.0007 | 0.501 |
| 108 | 9.51 | 0.1276 | 0.3880 | 0.7893 | 0.0007 | 0.410 |
| 109 | 9.53 | 0.1088 | 0.3114 | 0.6271 | 0.0016 | 0.508 |
| 110 | 9.61 | 0.1075 | 0.3227 | 0.6554 | 0.0013 | 0.491 |
| 111 | 9.66 | 0.1180 | 0.3316 | 0.6672 | 0.0010 | 0.479 |
| 112 | 9.78 | 0.1195 | 0.3235 | 0.6468 | 0.0009 | 0.491 |
| 113 | 9.79 | 0.1148 | 0.3421 | 0.6947 | 0.0014 | 0.463 |
| 114 | 9.85 | 0.0981 | 0.2913 | 0.5929 | 0.0028 | 0.541 |
| 115 | 9.92 | 0.1885 | 0.5210 | 1.0410 | 0.0007 | 0.305 |
| 116 | 9.94 | 0.0859 | 0.2505 | 0.5079 | 0.0004 | 0.634 |
| 117 | 10.02 | 0.1072 | 0.3013 | 0.6065 | 0.0007 | 0.527 |
| 118 | 10.06 | 0.1051 | 0.2961 | 0.5968 | 0.0014 | 0.535 |
| 119 | 10.15 | 0.1163 | 0.3261 | 0.6538 | 0.0002 | 0.488 |
| 120 | 10.34 | 0.1956 | 0.5193 | 1.0300 | 0.0014 | 0.306 |
| 121 | 11.04 | 0.1308 | 0.3320 | 0.6573 | 0.0035 | 0.474 |
| 122 | 11.19 | 0.1484 | 0.3713 | 0.7352 | 0.0070 | 0.421 |
| 123 | 13.49 | 0.2093 | 0.5578 | 1.1127 | 0.0000 | 0.285 |
| 124 | 13.71 | 0.2368 | 0.5857 | 1.1575 | 0.0452 | 0.252 |
| 125 | 14.12 | 0.1997 | 0.4925 | 0.9745 | 0.0190 | 0.311 |
| 126 | 14.28 | 0.1538 | 0.3912 | 0.7758 | 0.0283 | 0.379 |
| 127 | 14.43 | 0.1529 | 0.4000 | 0.7987 | 0.0001 | 0.398 |
| 128 | 14.55 | 0.2187 | 0.5118 | 1.0068 | 0.0150 | 0.302 |
| 129 | 14.89 | 0.1372 | 0.3560 | 0.7119 | 0.0068 | 0.439 |
| 130 | 14.97 | 0.1470 | 0.3753 | 0.7482 | 0.0013 | 0.423 |
| 131 | 15.27 | 0.1944 | 0.4631 | 0.9115 | 0.0052 | 0.340 |
| 132 | 15.44 | 0.1815 | 0.4123 | 0.8054 | 0.0014 | 0.385 |
| 133 | 15.81 | 0.1891 | 0.4392 | 0.8643 | 0.0000 | 0.362 |
| 134 | 15.98 | 0.1619 | 0.3670 | 0.7176 | 0.0029 | 0.430 |
| 135 | 16.16 | 0.1713 | 0.3896 | 0.7657 | 0.0018 | 0.407 |
| 136 | 16.20 | 0.1399 | 0.3205 | 0.6305 | 0.0079 | 0.485 |
| 137 | 16.29 | 0.1697 | 0.3674 | 0.7145 | 0.0107 | 0.421 |
| 138 | 16.42 | 0.2040 | 0.4288 | 0.8251 | 0.0010 | 0.370 |
| 139 | 16.48 | 0.1622 | 0.3603 | 0.7027 | 0.0020 | 0.439 |
| 140 | 16.51 | 0.1447 | 0.3204 | 0.6275 | 0.0065 | 0.487 |
| 141 | 16.65 | 0.2217 | 0.4793 | 0.9260 | 0.0068 | 0.327 |
| 142 | 16.71 | 0.1489 | 0.3396 | 0.6668 | 0.0035 | 0.464 |
| 143 | 16.81 | 0.1890 | 0.4061 | 0.7854 | 0.0057 | 0.387 |
| 144 | 16.82 | 0.1451 | 0.3193 | 0.6243 | 0.0112 | 0.481 |
| 145 | 18.91 | 0.0770 | 0.2284 | 0.4825 | 0.0004 | 0.696 |
| 146 | 18.92 | 0.0830 | 0.2366 | 0.4942 | 0.0007 | 0.671 |
| 147 | 21.22 | 0.0978 | 0.2377 | 0.4742 | 0.0009 | 0.667 |
| 148 | 21.49 | 0.1084 | 0.2531 | 0.4960 | 0.0010 | 0.626 |
| 149 | 22.44 | 0.1343 | 0.2872 | 0.5540 | 0.0011 | 0.552 |
| 150 | 22.56 | 0.1126 | 0.2535 | 0.4952 | 0.0009 | 0.626 |
| 151 | 23.14 | 0.1087 | 0.2212 | 0.4186 | 0.0009 | 0.716 |
| 152 | 23.50 | 0.1270 | 0.2397 | 0.4457 | 0.0009 | 0.661 |
| 153 | 24.29 | 0.1758 | 0.3320 | 0.6161 | 0.0008 | 0.478 |
| 154 | 24.41 | 0.1558 | 0.2933 | 0.5431 | 0.0070 | 0.530 |
| 155 | 24.65 | 0.1160 | 0.2465 | 0.4725 | 0.0007 | 0.644 |
| 156 | 24.81 | 0.1504 | 0.3256 | 0.6287 | 0.0049 | 0.481 |
| 157 | 25.03 | 0.1239 | 0.2380 | 0.4409 | 0.0039 | 0.658 |
| 158 | 25.42 | 0.1499 | 0.2930 | 0.5442 | 0.0064 | 0.531 |
| 159 | 25.55 | 0.1403 | 0.2634 | 0.4845 | 0.0053 | 0.592 |
| 160 | 25.67 | 0.1172 | 0.2198 | 0.4044 | 0.0098 | 0.693 |
| 161 | 25.83 | 0.1087 | 0.2329 | 0.4398 | 0.0063 | 0.665 |
| 162 | 26.12 | 0.0956 | 0.1793 | 0.3274 | 0.0143 | 0.822 |
| 163 | 26.16 | 0.1172 | 0.2309 | 0.4273 | 0.0150 | 0.647 |
| 164 | 26.31 | 0.1179 | 0.2329 | 0.4312 | 0.0037 | 0.673 |
| 165 | 26.36 | 0.1446 | 0.3061 | 0.5762 | 0.0296 | 0.474 |
| 166 | 26.54 | 0.1046 | 0.2079 | 0.3855 | 0.0082 | 0.737 |
| 167 | 28.17 | 0.0419 | 0.1139 | 0.2261 | 0.0000 | 1.40 |
| 168 | 28.90 | 0.0418 | 0.1040 | 0.2019 | 0.0000 | 1.53 |
| 169 | 29.15 | 0.0736 | 0.1607 | 0.3032 | 0.0000 | 0.990 |
| 170 | 29.40 | 0.1343 | 0.2588 | 0.4723 | 0.0557 | 0.506 |
| 171 | 29.52 | 0.1060 | 0.1926 | 0.3461 | 0.1574 | 0.455 |
| 172 | 29.67 | 0.0653 | 0.1323 | 0.2447 | 0.0000 | 1.20 |
| 173 | 29.84 | 0.0583 | 0.1329 | 0.2536 | 0.1263 | 0.614 |
| 174 | 29.94 | 0.0479 | 0.1086 | 0.2066 | 0.0116 | 1.32 |
| 175 | 29.98 | 0.0500 | 0.1087 | 0.2053 | 0.0000 | 1.46 |
| 176 | 30.15 | 0.0524 | 0.1198 | 0.2283 | 0.0363 | 1.02 |
| 177 | 30.34 | 0.0658 | 0.1577 | 0.3040 | 0.0855 | 0.654 |
| 178 | 30.43 | 0.0701 | 0.1650 | 0.3161 | 0.0134 | 0.892 |
| 179 | 30.84 | 0.1105 | 0.2344 | 0.4369 | 0.0136 | 0.642 |
| 180 | 31.04 | 0.1188 | 0.2555 | 0.4775 | 0.0140 | 0.590 |

Over the whole mesh at 300 K, with the branches numbered by frequency and the means weighted by heat capacity:

| Branch | Mean THz | Heat capacity (kJ/(m³ K)) | Mean speed (km/s) | Mean width (THz) | Particle conductivity (mW/(m K)) |
| --- | --- | --- | --- | --- | --- |
| 1 | 0.42 | 14.1 | 1.089 | 0.1235 | 29.3 |
| 2 | 0.55 | 14.1 | 0.846 | 0.0970 | 22.4 |
| 3 | 0.64 | 14.6 | 0.597 | 0.1379 | 5.7 |
| 4 | 0.73 | 14.9 | 0.401 | 0.1595 | 1.4 |
| 5 | 0.80 | 14.9 | 0.397 | 0.1534 | 1.6 |
| 6 | 0.86 | 14.9 | 0.388 | 0.1202 | 1.5 |
| 7 | 0.94 | 14.9 | 0.489 | 0.1393 | 1.9 |
| 8 | 1.00 | 14.9 | 0.437 | 0.1593 | 1.5 |
| 9 | 1.07 | 14.9 | 0.474 | 0.1828 | 1.5 |
| 10 | 1.17 | 14.8 | 0.400 | 0.2315 | 0.8 |
| 11 | 1.25 | 14.8 | 0.356 | 0.1997 | 0.8 |
| 12 | 1.33 | 14.8 | 0.379 | 0.2362 | 1.1 |
| 13 | 1.41 | 14.8 | 0.321 | 0.2407 | 0.5 |
| 14 | 1.47 | 14.8 | 0.341 | 0.2390 | 0.6 |
| 15 | 1.53 | 14.8 | 0.416 | 0.2265 | 1.3 |
| 16 | 1.62 | 14.8 | 0.444 | 0.1767 | 1.3 |
| 17 | 1.68 | 14.8 | 0.347 | 0.1747 | 0.8 |
| 18 | 1.73 | 14.8 | 0.349 | 0.1747 | 0.8 |
| 19 | 1.78 | 14.8 | 0.406 | 0.1836 | 1.0 |
| 20 | 1.84 | 14.8 | 0.457 | 0.1811 | 1.5 |
| 21 | 1.90 | 14.8 | 0.416 | 0.1727 | 1.1 |
| 22 | 1.95 | 14.8 | 0.360 | 0.1595 | 0.9 |
| 23 | 1.99 | 14.8 | 0.362 | 0.1433 | 0.9 |
| 24 | 2.04 | 14.8 | 0.354 | 0.1545 | 0.8 |
| 25 | 2.09 | 14.8 | 0.378 | 0.1575 | 1.0 |
| 26 | 2.14 | 14.7 | 0.355 | 0.1676 | 0.9 |
| 27 | 2.18 | 14.7 | 0.349 | 0.1703 | 0.8 |
| 28 | 2.24 | 14.7 | 0.344 | 0.1653 | 0.7 |
| 29 | 2.28 | 14.7 | 0.285 | 0.1631 | 0.5 |
| 30 | 2.33 | 14.7 | 0.311 | 0.1656 | 0.6 |
| 31 | 2.37 | 14.7 | 0.350 | 0.1659 | 0.9 |
| 32 | 2.43 | 14.7 | 0.413 | 0.1737 | 1.1 |
| 33 | 2.48 | 14.7 | 0.366 | 0.1877 | 0.7 |
| 34 | 2.54 | 14.7 | 0.365 | 0.2145 | 0.7 |
| 35 | 2.59 | 14.7 | 0.337 | 0.2339 | 0.5 |
| 36 | 2.64 | 14.7 | 0.372 | 0.2440 | 0.7 |
| 37 | 2.69 | 14.7 | 0.436 | 0.2231 | 1.0 |
| 38 | 2.76 | 14.7 | 0.369 | 0.2275 | 0.6 |
| 39 | 2.82 | 14.6 | 0.347 | 0.2403 | 0.6 |
| 40 | 2.87 | 14.6 | 0.345 | 0.2308 | 0.5 |
| 41 | 2.94 | 14.6 | 0.320 | 0.2232 | 0.5 |
| 42 | 3.01 | 14.6 | 0.404 | 0.2362 | 0.8 |
| 43 | 3.10 | 14.6 | 0.399 | 0.2570 | 0.6 |
| 44 | 3.17 | 14.6 | 0.431 | 0.2676 | 0.8 |
| 45 | 3.26 | 14.6 | 0.500 | 0.2887 | 1.0 |
| 46 | 3.35 | 14.5 | 0.546 | 0.2994 | 1.3 |
| 47 | 3.42 | 14.5 | 0.414 | 0.2982 | 0.6 |
| 48 | 3.49 | 14.5 | 0.468 | 0.2923 | 0.8 |
| 49 | 3.56 | 14.5 | 0.501 | 0.2818 | 1.2 |
| 50 | 3.65 | 14.5 | 0.623 | 0.2873 | 1.4 |
| 51 | 3.73 | 14.5 | 0.631 | 0.2943 | 1.5 |
| 52 | 3.83 | 14.4 | 0.674 | 0.2839 | 1.7 |
| 53 | 3.92 | 14.4 | 0.544 | 0.2832 | 1.3 |
| 54 | 4.05 | 14.4 | 0.346 | 0.3061 | 0.4 |
| 55 | 4.13 | 14.4 | 0.368 | 0.3252 | 0.4 |
| 56 | 4.21 | 14.3 | 0.407 | 0.3691 | 0.5 |
| 57 | 4.33 | 14.3 | 0.567 | 0.4231 | 1.0 |
| 58 | 4.48 | 14.3 | 0.470 | 0.3611 | 0.7 |
| 59 | 4.60 | 14.2 | 0.319 | 0.3524 | 0.4 |
| 60 | 4.71 | 14.2 | 0.743 | 0.3524 | 1.7 |
| 61 | 4.90 | 14.2 | 0.363 | 0.3957 | 0.5 |
| 62 | 4.99 | 14.1 | 0.373 | 0.3830 | 0.4 |
| 63 | 5.07 | 14.1 | 0.456 | 0.3968 | 0.6 |
| 64 | 5.16 | 14.1 | 0.373 | 0.3773 | 0.4 |
| 65 | 5.25 | 14.0 | 0.374 | 0.3112 | 0.4 |
| 66 | 5.33 | 14.0 | 0.312 | 0.3363 | 0.3 |
| 67 | 5.45 | 14.0 | 0.444 | 0.3172 | 0.6 |
| 68 | 5.55 | 13.9 | 0.483 | 0.3243 | 0.7 |
| 69 | 5.62 | 13.9 | 0.438 | 0.3187 | 0.6 |
| 70 | 5.73 | 13.9 | 0.493 | 0.3352 | 0.7 |
| 71 | 5.85 | 13.8 | 0.463 | 0.3532 | 0.6 |
| 72 | 5.97 | 13.8 | 0.398 | 0.3364 | 0.5 |
| 73 | 6.09 | 13.8 | 0.589 | 0.3470 | 1.0 |
| 74 | 6.22 | 13.7 | 0.371 | 0.3301 | 0.4 |
| 75 | 6.35 | 13.7 | 0.400 | 0.3255 | 0.5 |
| 76 | 6.47 | 13.6 | 0.431 | 0.3651 | 0.5 |
| 77 | 6.60 | 13.6 | 0.424 | 0.3962 | 0.4 |
| 78 | 6.71 | 13.5 | 0.430 | 0.3727 | 0.5 |
| 79 | 6.80 | 13.5 | 0.471 | 0.3621 | 0.6 |
| 80 | 6.88 | 13.5 | 0.312 | 0.3883 | 0.2 |
| 81 | 6.97 | 13.4 | 0.329 | 0.3748 | 0.3 |
| 82 | 7.05 | 13.4 | 0.360 | 0.3703 | 0.3 |
| 83 | 7.13 | 13.4 | 0.368 | 0.3693 | 0.3 |
| 84 | 7.20 | 13.3 | 0.388 | 0.3704 | 0.4 |
| 85 | 7.27 | 13.3 | 0.330 | 0.3551 | 0.3 |
| 86 | 7.35 | 13.3 | 0.388 | 0.3627 | 0.4 |
| 87 | 7.43 | 13.3 | 0.370 | 0.3472 | 0.4 |
| 88 | 7.53 | 13.2 | 0.383 | 0.3740 | 0.3 |
| 89 | 7.62 | 13.2 | 0.392 | 0.3829 | 0.3 |
| 90 | 7.72 | 13.1 | 0.459 | 0.3647 | 0.6 |
| 91 | 7.82 | 13.1 | 0.366 | 0.3828 | 0.4 |
| 92 | 7.93 | 13.0 | 0.486 | 0.3547 | 0.7 |
| 93 | 8.03 | 13.0 | 0.504 | 0.3470 | 0.6 |
| 94 | 8.13 | 13.0 | 0.475 | 0.3273 | 0.7 |
| 95 | 8.26 | 12.9 | 0.506 | 0.3251 | 0.8 |
| 96 | 8.41 | 12.8 | 0.412 | 0.3452 | 0.4 |
| 97 | 8.53 | 12.8 | 0.241 | 0.3627 | 0.1 |
| 98 | 8.63 | 12.7 | 0.234 | 0.3471 | 0.1 |
| 99 | 8.69 | 12.7 | 0.224 | 0.3689 | 0.1 |
| 100 | 8.78 | 12.7 | 0.316 | 0.3613 | 0.3 |
| 101 | 8.84 | 12.6 | 0.271 | 0.3737 | 0.2 |
| 102 | 8.91 | 12.6 | 0.233 | 0.3800 | 0.1 |
| 103 | 8.98 | 12.6 | 0.316 | 0.3411 | 0.2 |
| 104 | 9.06 | 12.5 | 0.372 | 0.3596 | 0.3 |
| 105 | 9.16 | 12.5 | 0.317 | 0.3737 | 0.2 |
| 106 | 9.24 | 12.5 | 0.333 | 0.3698 | 0.3 |
| 107 | 9.33 | 12.4 | 0.311 | 0.3584 | 0.2 |
| 108 | 9.42 | 12.4 | 0.358 | 0.3493 | 0.3 |
| 109 | 9.51 | 12.3 | 0.296 | 0.3440 | 0.2 |
| 110 | 9.57 | 12.3 | 0.300 | 0.3403 | 0.2 |
| 111 | 9.64 | 12.3 | 0.318 | 0.3371 | 0.2 |
| 112 | 9.71 | 12.2 | 0.256 | 0.3516 | 0.1 |
| 113 | 9.77 | 12.2 | 0.231 | 0.3377 | 0.1 |
| 114 | 9.82 | 12.2 | 0.234 | 0.3355 | 0.2 |
| 115 | 9.89 | 12.1 | 0.182 | 0.3757 | 0.1 |
| 116 | 9.96 | 12.1 | 0.282 | 0.3119 | 0.2 |
| 117 | 10.05 | 12.1 | 0.200 | 0.3257 | 0.1 |
| 118 | 10.11 | 12.0 | 0.204 | 0.3298 | 0.1 |
| 119 | 10.20 | 12.0 | 0.260 | 0.3535 | 0.1 |
| 120 | 10.33 | 11.9 | 0.204 | 0.4495 | 0.1 |
| 121 | 11.02 | 11.6 | 0.243 | 0.3675 | 0.1 |
| 122 | 11.19 | 11.5 | 0.149 | 0.3550 | 0.0 |
| 123 | 13.53 | 10.2 | 0.088 | 0.5851 | 0.0 |
| 124 | 13.72 | 10.1 | 0.054 | 0.6200 | 0.0 |
| 125 | 14.12 | 9.9 | 0.127 | 0.4658 | 0.0 |
| 126 | 14.28 | 9.8 | 0.125 | 0.4367 | 0.0 |
| 127 | 14.48 | 9.7 | 0.224 | 0.4574 | 0.1 |
| 128 | 14.55 | 9.7 | 0.168 | 0.4696 | 0.0 |
| 129 | 14.89 | 9.5 | 0.424 | 0.4117 | 0.3 |
| 130 | 15.02 | 9.4 | 0.252 | 0.3989 | 0.1 |
| 131 | 15.25 | 9.3 | 0.301 | 0.4125 | 0.1 |
| 132 | 15.50 | 9.1 | 0.751 | 0.4162 | 0.8 |
| 133 | 15.76 | 9.0 | 0.267 | 0.4195 | 0.1 |
| 134 | 15.95 | 8.9 | 0.254 | 0.3807 | 0.1 |
| 135 | 16.06 | 8.8 | 0.445 | 0.3798 | 0.3 |
| 136 | 16.20 | 8.8 | 0.316 | 0.3651 | 0.2 |
| 137 | 16.29 | 8.7 | 0.186 | 0.3710 | 0.1 |
| 138 | 16.37 | 8.7 | 0.259 | 0.3813 | 0.1 |
| 139 | 16.50 | 8.6 | 0.217 | 0.4027 | 0.1 |
| 140 | 16.58 | 8.5 | 0.203 | 0.3819 | 0.1 |
| 141 | 16.66 | 8.5 | 0.219 | 0.4071 | 0.1 |
| 142 | 16.76 | 8.4 | 0.225 | 0.3739 | 0.1 |
| 143 | 16.83 | 8.4 | 0.214 | 0.4018 | 0.1 |
| 144 | 16.91 | 8.4 | 0.234 | 0.3898 | 0.1 |
| 145 | 19.13 | 7.2 | 2.166 | 0.2341 | 9.1 |
| 146 | 19.42 | 7.0 | 3.510 | 0.2367 | 28.9 |
| 147 | 20.70 | 6.4 | 4.654 | 0.2652 | 36.9 |
| 148 | 21.51 | 6.0 | 5.241 | 0.2557 | 40.8 |
| 149 | 22.33 | 5.6 | 4.051 | 0.2548 | 22.5 |
| 150 | 22.90 | 5.4 | 2.799 | 0.2451 | 12.0 |
| 151 | 23.36 | 5.2 | 1.348 | 0.2584 | 3.3 |
| 152 | 23.67 | 5.1 | 1.033 | 0.2734 | 1.9 |
| 153 | 24.04 | 4.9 | 1.517 | 0.3063 | 2.9 |
| 154 | 24.40 | 4.8 | 0.908 | 0.3108 | 0.9 |
| 155 | 24.79 | 4.6 | 0.900 | 0.2937 | 0.8 |
| 156 | 25.10 | 4.5 | 0.769 | 0.2716 | 0.6 |
| 157 | 25.38 | 4.4 | 0.666 | 0.2941 | 0.5 |
| 158 | 25.55 | 4.3 | 0.499 | 0.2590 | 0.4 |
| 159 | 25.69 | 4.3 | 0.305 | 0.2494 | 0.1 |
| 160 | 25.88 | 4.2 | 0.497 | 0.2218 | 0.3 |
| 161 | 26.04 | 4.1 | 0.494 | 0.2470 | 0.4 |
| 162 | 26.14 | 4.1 | 0.311 | 0.2487 | 0.1 |
| 163 | 26.22 | 4.1 | 0.302 | 0.2572 | 0.1 |
| 164 | 26.34 | 4.0 | 0.331 | 0.2548 | 0.1 |
| 165 | 26.50 | 4.0 | 0.540 | 0.2566 | 0.3 |
| 166 | 26.80 | 3.9 | 1.228 | 0.2734 | 1.5 |
| 167 | 28.30 | 3.4 | 0.414 | 0.1608 | 0.2 |
| 168 | 28.99 | 3.2 | 0.283 | 0.1395 | 0.1 |
| 169 | 29.21 | 3.1 | 0.232 | 0.1686 | 0.1 |
| 170 | 29.37 | 3.1 | 0.123 | 0.4406 | 0.0 |
| 171 | 29.53 | 3.0 | 0.098 | 0.3498 | 0.0 |
| 172 | 29.59 | 3.0 | 0.160 | 0.2330 | 0.0 |
| 173 | 29.83 | 2.9 | 0.146 | 0.2287 | 0.0 |
| 174 | 29.89 | 2.9 | 0.208 | 0.2071 | 0.1 |
| 175 | 30.02 | 2.9 | 0.179 | 0.2095 | 0.0 |
| 176 | 30.19 | 2.8 | 0.302 | 0.1616 | 0.1 |
| 177 | 30.37 | 2.8 | 0.219 | 0.2178 | 0.0 |
| 178 | 30.53 | 2.7 | 0.743 | 0.1924 | 0.6 |
| 179 | 30.83 | 2.7 | 1.292 | 0.2309 | 1.4 |
| 180 | 31.27 | 2.5 | 1.531 | 0.3370 | 1.2 |

The heat capacity comes to 2.03 MJ/(m³ K), and the last column to 0.305 W/(m K). The mean mode moves at 0.46 km/s and has a width of 0.30 THz, against a mean spacing between branches of 31.74/180 = 0.18 THz. Weighted by the particle conductivity, the median speed is 3.33 km/s, the median lifetime 0.65 ps and the median mean free path 3.0 nm.

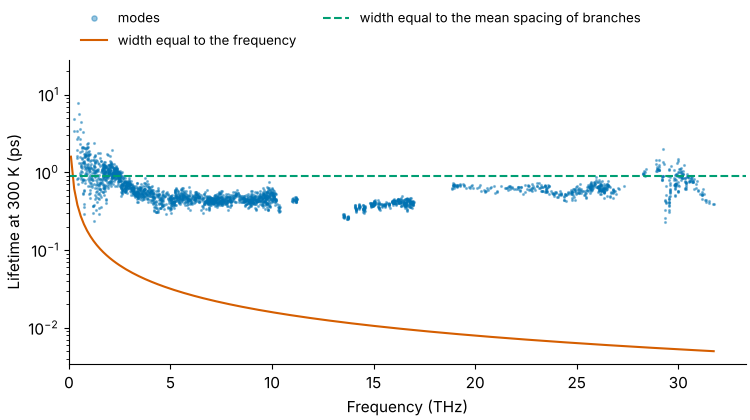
The lifetimes at 300 K of 2,500 modes of S529, picked at random from the mesh's distinct wave vectors. Modes below the dashed line overlap their neighbours, as do some above it where branches crowd. Below the solid line a mode would hardly oscillate, and none of those drawn lies there.

#### The conductivity

Conductivities are in W/(m K). x, y and z are the Cartesian axes in which the conventional cell's unit vectors are a = (−1.000, 0.000, 0.000), b = (−0.455, −0.891, 0.000), c = (−0.015, −0.365, 0.931).

| T (K) | xx | yy | zz | yz | xz | xy | Mean as particles | Mean between branches | Mean in total | Width ÷ frequency, capped at 100%, mean by heat capacity |
| --- | --- | --- | --- | --- | --- | --- | --- | --- | --- | --- |
| 50 | 0.292 | 1.158 | 0.991 | 0.072 | 0.052 | −0.022 | 0.674 | 0.139 | 0.814 | 1.7% |
| 100 | 0.281 | 0.947 | 0.855 | 0.116 | 0.019 | −0.011 | 0.373 | 0.321 | 0.694 | 2.9% |
| 150 | 0.313 | 0.980 | 0.908 | 0.168 | 0.009 | −0.009 | 0.297 | 0.436 | 0.733 | 4.0% |
| 200 | 0.353 | 1.067 | 1.004 | 0.233 | 0.003 | −0.012 | 0.293 | 0.515 | 0.808 | 5.0% |
| 300 | 0.425 | 1.206 | 1.154 | 0.305 | −0.003 | −0.015 | 0.305 | 0.624 | 0.928 | 6.9% |
| 400 | 0.475 | 1.262 | 1.216 | 0.307 | −0.004 | −0.015 | 0.290 | 0.694 | 0.984 | 8.7% |
| 500 | 0.509 | 1.275 | 1.231 | 0.282 | −0.004 | −0.014 | 0.265 | 0.741 | 1.005 | 10.5% |
| 600 | 0.534 | 1.269 | 1.227 | 0.249 | −0.004 | −0.013 | 0.238 | 0.772 | 1.010 | 12.3% |
| 750 | 0.563 | 1.250 | 1.210 | 0.200 | −0.004 | −0.011 | 0.204 | 0.804 | 1.007 | 15.0% |
| 900 | 0.585 | 1.229 | 1.190 | 0.157 | −0.004 | −0.010 | 0.176 | 0.825 | 1.001 | 17.6% |

At 300 K the principal values are 0.425, 0.874 and 1.49, and the terms between branches give 67% of the mean. From 300 to 600 K the mean goes as T to the power 0.12, where particles with a classical heat capacity would give −1. The value at 50 K hangs on few modes, and is the least sure.

With the heat capacity C, the mean conductivity gives the diffusivity κ/C, which sets how fast a change of temperature spreads, and the effusivity √(κC), which sets how much heat a surface takes up.

| T (K) | κ (W/(m K)) | C (MJ/(m³ K)) | Diffusivity (mm²/s) | Effusivity (W √s/(m² K)) |
| --- | --- | --- | --- | --- |
| 100 | 0.694 | 1.13 | 0.615 | 890 |
| 300 | 0.928 | 2.03 | 0.456 | 1370 |
| 600 | 1.01 | 2.44 | 0.414 | 1570 |

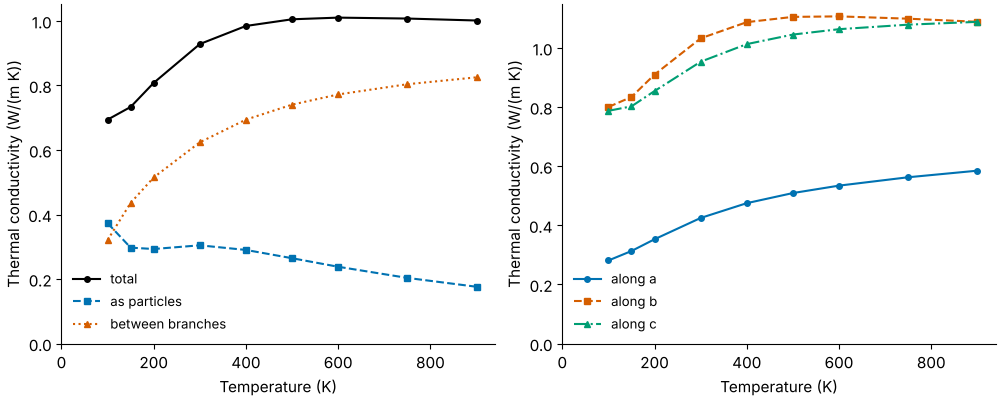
The lattice's thermal conductivity of S529, from the first run (on a mesh, with Lorentzian lines), as the mean over directions with its two parts (left), and in total along the conventional cell's axes (right).

#### Which phonons carry it

| Frequency (THz) | Particle conductivity at 300 K (mW/(m K)) |
| --- | --- |
| 0.00 to 1.59 | 72.4 |
| 1.59 to 3.17 | 22.8 |
| 3.17 to 4.76 | 15.2 |
| 4.76 to 6.35 | 8.8 |
| 6.35 to 7.94 | 6.8 |
| 7.94 to 9.52 | 5.5 |
| 9.52 to 11.11 | 1.8 |
| 11.11 to 12.70 | 0.0 |
| 12.70 to 14.29 | 0.1 |
| 14.29 to 15.87 | 1.5 |
| 15.87 to 17.46 | 1.2 |
| 17.46 to 19.05 | 2.5 |
| 19.05 to 20.64 | 51.3 |
| 20.64 to 22.22 | 70.6 |
| 22.22 to 23.81 | 30.8 |
| 23.81 to 25.40 | 5.8 |
| 25.40 to 26.99 | 3.4 |
| 26.99 to 28.57 | 0.4 |
| 28.57 to 30.16 | 0.4 |
| 30.16 to 31.75 | 3.3 |

| Mean free path up to (nm) | Share of the particle conductivity |
| --- | --- |
| 0.12 | 0.9% |
| 0.24 | 5.3% |
| 0.48 | 14.5% |
| 0.96 | 25.4% |
| 1.9 | 35.5% |
| 3.9 | 66.0% |
| 7.7 | 84.4% |
| 15 | 91.0% |

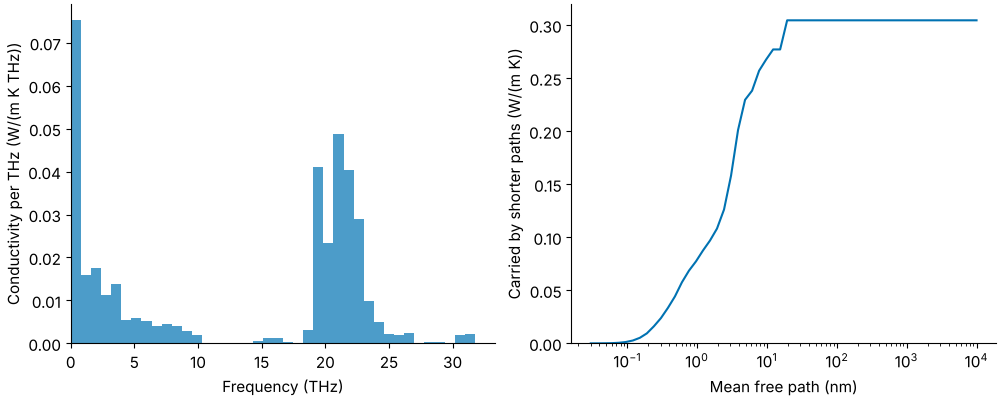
Which phonons of S529 carry the particle part of the conductivity at 300 K, by frequency (left) and accumulated over mean free path (right). Half of it comes from under 19.3 THz, and half from paths shorter than 3.0 nm.

Walls a distance L apart add a rate of about v/L to each mode. This is the mean conductivity with them, taking the terms between branches as unchanged, beside that of an isotopically pure crystal.

| T (K) | Large crystal | L = 10 nm | L = 30 nm | L = 100 nm | L = 1,000 nm | No isotopes |
| --- | --- | --- | --- | --- | --- | --- |
| 100 | 0.694 | 0.532 | 0.591 | 0.644 | 0.687 | 0.695 |
| 300 | 0.928 | 0.854 | 0.894 | 0.916 | 0.927 | 0.930 |
| 600 | 1.01 | 0.975 | 0.996 | 1.01 | 1.01 | 1.01 |

#### Convergence

At 300 K, as means over directions in W/(m K):

| Run | Wave vectors | Range of the constants (Å) | As particles | Between branches | Total |
| --- | --- | --- | --- | --- | --- |
| Main | 60 | 5.60 | 0.305 | 0.624 | 0.928 |
| Coarser mesh | 24 | 5.60 | 0.258 | 0.636 | 0.894 |
| Coarser mesh and shorter range | 24 | 4.59 | 0.262 | 0.635 | 0.897 |

The runs' differences give an error bar on the mean at 300 K. Where the finer mesh gives more, what a mesh misses is taken to go as its spacing.

| Source | Arithmetic | Change (W/(m K)) |
| --- | --- | --- |
| Mesh, carried on to an endless one | (0.928 − 0.894)/(∛(60/24) − 1) | 0.095 |
| Range of the constants | 0.897 − 0.894 | 0.003 |

The root of the sum of their squares is 0.095 W/(m K).

A finite mesh misses the longest sound waves, and relaxation times treat collisions that keep the crystal momentum as if they resisted the flow. Both tend to make the value too low, and leaving out four-phonon scattering and defects makes it too high.

### The polymorph's values

At 300 K the mean is 0.93 ± 0.10 W/(m K). That bar is the mean's alone, and covers the mesh and the range of the third-order constants, but those constants weren't tested against DFT for S529. It doesn't cover the harmonic supercell's size, four-phonon scattering, the shift of frequencies with temperature or defects, which may matter more.

At 300 K S529 conducts 0.425, 1.03 and 0.953 W/(m K) along its conventional axes a, b and c. Half of its particle part comes from mean free paths under 3.0 nm, and grains of 30 nm would bring the mean down to 0.894 W/(m K).

For these phonons DFT's structure of S529 was relaxed afresh in the learned potential, which changed it by 1.8% in volume and up to 0.41 Å in an atom's place. The phonons are those of the result, which can differ from the search's structure too. With the force constants interpolated between the supercell's own wave vectors, S529 has imaginary modes down to 0.24i THz, which are left out of any sum that meets them. At q = (−1/6, −1/6, 0) in the conventional cell's reciprocal axes, interpolation gives 0.24i THz, and a supercell that holds that wave vector gives 0.17 THz. So that mode is an artefact of the interpolation. In S529 41% of the rms force at 600 K isn't harmonic, so its values at that temperature and above are rough. For Ag in S529 44% of the rms force isn't harmonic at 100 K, so that element's motion is rough from there. No separate long-range electric term is added to the phonons, so the splitting of longitudinal from transverse optical modes is missing at Γ and rough near it. The values are for a perfect crystal, and assume that the phase survives at each temperature.

The terms between branches here have Lorentzian lines, which overstate the pairs of modes that lie far apart in frequency. A rough test took the modes as damped oscillators instead, with 16 wave vectors, a small supercell and the widths found before. At 300 K it lowers the mean conductivity of S529 by 7%, or 12% in the worst direction. So the values with Lorentzians are probably too high by about that much, which their bars don't cover.

Further known sources of error: the Lorentzian lines, which overstate the terms between branches.

## Local structure and the atoms' vibrations of polymorph S529

The phonons here are calculated in the learned interatomic potential that was used for the structure search.

Total scattering and X-ray absorption fine structure see distances between atoms, blurred by vibration. Neighbours tend to move together, so the blur is less than their separate motions would give. For two atoms joined by the unit vector d, the mean square relative displacement is σ² = d·U₁·d + d·U₂·d − 2⟨(d·u₁)(d·u₂)⟩, where U is an atom's own mean square displacement and the last term is summed over all the phonons with their phases.

### Polymorph S529

The phonons are the learned potential's, from a supercell of 2760 atoms and a mesh of 8×8×4 wave vectors. Distances are those of its static structure, with no thermal expansion.

#### Near contacts

Each row is a set of contacts that symmetry makes equal, in the first shell of its two elements. Two elements are listed if their shortest distance is within 1.25 times the larger of their nearest-neighbour distances. A shell ends at the widest gap in their distances that begins within 1.35 times the shortest. σ² is in Å². The last column is the share of the two atoms' separate motion at 300 K that their moving together removes.

| Pair | Length (Å) | In the primitive cell | σ² at 20 K | σ² at 100 K | σ² at 200 K | σ² at 300 K | σ² at 450 K | σ² at 600 K | Correlation |
| --- | --- | --- | --- | --- | --- | --- | --- | --- | --- |
| K–O | 2.623 | 1 | 0.0054 | 0.0064 | 0.0094 | 0.0129 | 0.0184 | 0.0241 | 66% |
| K–O | 2.633 | 1 | 0.0055 | 0.0066 | 0.0097 | 0.0134 | 0.0192 | 0.0251 | 66% |
| K–O | 2.726 | 1 | 0.0066 | 0.0081 | 0.0120 | 0.0167 | 0.0241 | 0.0317 | 58% |
| K–O | 2.801 | 1 | 0.0074 | 0.0096 | 0.0150 | 0.0211 | 0.0307 | 0.0405 | 49% |
| K–O | 2.949 | 1 | 0.0089 | 0.0138 | 0.0234 | 0.0337 | 0.0497 | 0.0658 | 32% |
| K–O | 2.950 | 1 | 0.0111 | 0.0188 | 0.0331 | 0.0482 | 0.0714 | 0.0947 | 21% |
| K–O | 3.030 | 1 | 0.0122 | 0.0223 | 0.0399 | 0.0584 | 0.0866 | 0.1150 | 9% |
| K–O | 3.126 | 1 | 0.0107 | 0.0194 | 0.0345 | 0.0504 | 0.0746 | 0.0991 | 8% |
| V–O | 1.606 | 1 | 0.0014 | 0.0014 | 0.0014 | 0.0014 | 0.0016 | 0.0017 | 96% |
| V–O | 1.606 | 1 | 0.0014 | 0.0014 | 0.0014 | 0.0014 | 0.0016 | 0.0017 | 97% |
| V–O | 1.613 | 1 | 0.0014 | 0.0014 | 0.0014 | 0.0015 | 0.0016 | 0.0018 | 96% |
| V–O | 1.615 | 1 | 0.0014 | 0.0014 | 0.0014 | 0.0015 | 0.0016 | 0.0018 | 96% |
| V–O | 1.623 | 1 | 0.0015 | 0.0015 | 0.0015 | 0.0015 | 0.0017 | 0.0019 | 96% |
| V–O | 1.631 | 1 | 0.0015 | 0.0015 | 0.0015 | 0.0015 | 0.0017 | 0.0019 | 96% |
| V–O | 1.644 | 1 | 0.0014 | 0.0014 | 0.0015 | 0.0015 | 0.0016 | 0.0018 | 95% |
| V–O | 1.644 | 1 | 0.0014 | 0.0014 | 0.0014 | 0.0015 | 0.0016 | 0.0018 | 94% |
| V–O | 1.645 | 1 | 0.0014 | 0.0014 | 0.0015 | 0.0015 | 0.0017 | 0.0019 | 95% |
| V–O | 1.645 | 1 | 0.0014 | 0.0014 | 0.0015 | 0.0015 | 0.0017 | 0.0019 | 95% |
| V–O | 1.649 | 1 | 0.0014 | 0.0014 | 0.0015 | 0.0015 | 0.0017 | 0.0019 | 94% |
| V–O | 1.649 | 1 | 0.0014 | 0.0014 | 0.0015 | 0.0015 | 0.0017 | 0.0019 | 95% |
| V–O | 1.668 | 1 | 0.0015 | 0.0015 | 0.0016 | 0.0016 | 0.0018 | 0.0021 | 95% |
| V–O | 1.673 | 1 | 0.0015 | 0.0015 | 0.0016 | 0.0016 | 0.0018 | 0.0021 | 95% |
| V–O | 1.684 | 1 | 0.0017 | 0.0017 | 0.0017 | 0.0018 | 0.0020 | 0.0023 | 96% |
| V–O | 1.684 | 1 | 0.0016 | 0.0017 | 0.0017 | 0.0017 | 0.0020 | 0.0022 | 96% |
| V–O | 1.686 | 1 | 0.0017 | 0.0017 | 0.0017 | 0.0018 | 0.0020 | 0.0023 | 96% |
| V–O | 1.690 | 1 | 0.0017 | 0.0017 | 0.0017 | 0.0018 | 0.0020 | 0.0023 | 96% |
| V–O | 1.691 | 1 | 0.0017 | 0.0017 | 0.0017 | 0.0018 | 0.0020 | 0.0023 | 95% |
| V–O | 1.695 | 1 | 0.0017 | 0.0017 | 0.0017 | 0.0018 | 0.0020 | 0.0023 | 96% |
| V–O | 1.706 | 1 | 0.0017 | 0.0017 | 0.0017 | 0.0018 | 0.0020 | 0.0024 | 96% |
| V–O | 1.708 | 1 | 0.0017 | 0.0017 | 0.0017 | 0.0018 | 0.0021 | 0.0024 | 96% |
| V–O | 1.708 | 1 | 0.0017 | 0.0017 | 0.0017 | 0.0018 | 0.0021 | 0.0024 | 95% |
| V–O | 1.711 | 1 | 0.0017 | 0.0017 | 0.0018 | 0.0018 | 0.0021 | 0.0024 | 95% |
| V–O | 1.750 | 1 | 0.0019 | 0.0019 | 0.0019 | 0.0021 | 0.0024 | 0.0028 | 93% |
| V–O | 1.751 | 1 | 0.0019 | 0.0019 | 0.0020 | 0.0021 | 0.0025 | 0.0029 | 93% |
| V–O | 1.763 | 1 | 0.0019 | 0.0020 | 0.0021 | 0.0022 | 0.0027 | 0.0032 | 91% |
| V–O | 1.768 | 1 | 0.0019 | 0.0020 | 0.0020 | 0.0022 | 0.0026 | 0.0031 | 92% |
| V–O | 1.768 | 1 | 0.0020 | 0.0020 | 0.0020 | 0.0022 | 0.0026 | 0.0031 | 91% |
| V–O | 1.768 | 1 | 0.0019 | 0.0020 | 0.0021 | 0.0023 | 0.0028 | 0.0033 | 93% |
| V–O | 1.774 | 1 | 0.0020 | 0.0020 | 0.0021 | 0.0022 | 0.0027 | 0.0032 | 93% |
| V–O | 1.775 | 1 | 0.0020 | 0.0020 | 0.0020 | 0.0022 | 0.0026 | 0.0031 | 92% |
| V–O | 1.778 | 1 | 0.0020 | 0.0020 | 0.0021 | 0.0022 | 0.0027 | 0.0032 | 93% |
| V–O | 1.778 | 1 | 0.0020 | 0.0020 | 0.0021 | 0.0023 | 0.0027 | 0.0032 | 91% |
| V–O | 1.781 | 1 | 0.0020 | 0.0020 | 0.0021 | 0.0022 | 0.0026 | 0.0031 | 93% |
| V–O | 1.781 | 1 | 0.0020 | 0.0020 | 0.0021 | 0.0023 | 0.0027 | 0.0033 | 92% |
| V–O | 1.783 | 1 | 0.0020 | 0.0021 | 0.0022 | 0.0024 | 0.0029 | 0.0035 | 92% |
| V–O | 1.783 | 1 | 0.0020 | 0.0020 | 0.0021 | 0.0023 | 0.0027 | 0.0032 | 92% |
| V–O | 1.790 | 1 | 0.0020 | 0.0020 | 0.0021 | 0.0023 | 0.0027 | 0.0033 | 92% |
| V–O | 1.796 | 1 | 0.0020 | 0.0021 | 0.0021 | 0.0023 | 0.0028 | 0.0034 | 92% |
| V–O | 1.798 | 1 | 0.0021 | 0.0021 | 0.0022 | 0.0024 | 0.0029 | 0.0035 | 92% |
| V–O | 1.804 | 1 | 0.0021 | 0.0021 | 0.0022 | 0.0024 | 0.0029 | 0.0035 | 92% |
| V–O | 1.804 | 1 | 0.0021 | 0.0021 | 0.0022 | 0.0024 | 0.0029 | 0.0035 | 91% |
| V–O | 1.820 | 1 | 0.0021 | 0.0022 | 0.0023 | 0.0025 | 0.0030 | 0.0036 | 92% |
| V–O | 1.824 | 1 | 0.0021 | 0.0022 | 0.0023 | 0.0026 | 0.0031 | 0.0038 | 90% |
| V–O | 1.825 | 1 | 0.0021 | 0.0022 | 0.0023 | 0.0025 | 0.0031 | 0.0037 | 92% |
| V–O | 1.830 | 1 | 0.0022 | 0.0022 | 0.0023 | 0.0026 | 0.0031 | 0.0037 | 92% |
| V–O | 1.838 | 1 | 0.0021 | 0.0022 | 0.0023 | 0.0026 | 0.0031 | 0.0038 | 91% |
| Ag–O | 2.272 | 1 | 0.0039 | 0.0050 | 0.0073 | 0.0100 | 0.0144 | 0.0188 | 77% |
| Ag–O | 2.303 | 1 | 0.0040 | 0.0051 | 0.0077 | 0.0106 | 0.0152 | 0.0199 | 77% |
| Ag–O | 2.334 | 1 | 0.0039 | 0.0062 | 0.0102 | 0.0145 | 0.0211 | 0.0278 | 67% |
| Ag–O | 2.419 | 1 | 0.0061 | 0.0117 | 0.0203 | 0.0293 | 0.0432 | 0.0573 | 58% |
| Ag–O | 2.433 | 1 | 0.0064 | 0.0121 | 0.0210 | 0.0304 | 0.0448 | 0.0594 | 53% |
| Ag–O | 2.473 | 1 | 0.0051 | 0.0100 | 0.0176 | 0.0255 | 0.0377 | 0.0499 | 44% |
| Ag–O | 2.753 | 1 | 0.0122 | 0.0370 | 0.0709 | 0.1054 | 0.1573 | 0.2094 | −7% |
| Ag–O | 2.802 | 1 | 0.0110 | 0.0313 | 0.0595 | 0.0883 | 0.1316 | 0.1751 | −3% |
| Au–O | 1.954 | 1 | 0.0016 | 0.0017 | 0.0019 | 0.0023 | 0.0029 | 0.0035 | 92% |
| Au–O | 1.957 | 1 | 0.0017 | 0.0017 | 0.0020 | 0.0023 | 0.0029 | 0.0036 | 92% |
| Au–O | 1.962 | 1 | 0.0017 | 0.0017 | 0.0020 | 0.0024 | 0.0030 | 0.0037 | 91% |
| Au–O | 1.963 | 1 | 0.0017 | 0.0018 | 0.0020 | 0.0024 | 0.0030 | 0.0037 | 93% |
| Au–O | 1.963 | 1 | 0.0017 | 0.0018 | 0.0020 | 0.0024 | 0.0030 | 0.0037 | 92% |
| Au–O | 1.968 | 1 | 0.0018 | 0.0018 | 0.0021 | 0.0025 | 0.0032 | 0.0039 | 93% |
| Au–O | 1.974 | 1 | 0.0017 | 0.0018 | 0.0021 | 0.0025 | 0.0032 | 0.0039 | 92% |
| Au–O | 1.981 | 1 | 0.0018 | 0.0019 | 0.0022 | 0.0026 | 0.0034 | 0.0042 | 92% |
| Au–O | 1.995 | 1 | 0.0021 | 0.0022 | 0.0024 | 0.0027 | 0.0034 | 0.0042 | 94% |
| Au–O | 2.000 | 1 | 0.0021 | 0.0022 | 0.0023 | 0.0027 | 0.0034 | 0.0042 | 94% |
| Au–O | 2.002 | 1 | 0.0022 | 0.0022 | 0.0024 | 0.0027 | 0.0034 | 0.0042 | 95% |
| Au–O | 2.004 | 1 | 0.0022 | 0.0022 | 0.0024 | 0.0028 | 0.0035 | 0.0044 | 95% |
| Au–O | 2.004 | 1 | 0.0022 | 0.0022 | 0.0024 | 0.0028 | 0.0035 | 0.0044 | 94% |
| Au–O | 2.006 | 1 | 0.0022 | 0.0022 | 0.0024 | 0.0028 | 0.0035 | 0.0043 | 95% |
| Au–O | 2.007 | 1 | 0.0022 | 0.0022 | 0.0024 | 0.0028 | 0.0036 | 0.0045 | 95% |
| Au–O | 2.008 | 1 | 0.0022 | 0.0022 | 0.0024 | 0.0028 | 0.0035 | 0.0044 | 94% |
| Au–O | 2.010 | 1 | 0.0022 | 0.0023 | 0.0025 | 0.0029 | 0.0036 | 0.0045 | 94% |
| Au–O | 2.012 | 1 | 0.0022 | 0.0023 | 0.0025 | 0.0029 | 0.0037 | 0.0046 | 94% |
| Ag–Au | 2.780 | 1 | 0.0023 | 0.0038 | 0.0068 | 0.0100 | 0.0148 | 0.0196 | 79% |
| Ag–Au | 2.849 | 1 | 0.0031 | 0.0064 | 0.0121 | 0.0178 | 0.0266 | 0.0354 | 73% |
| Ag–Au | 3.014 | 1 | 0.0059 | 0.0194 | 0.0380 | 0.0567 | 0.0849 | 0.1131 | 44% |
| Ag–Au | 3.027 | 1 | 0.0034 | 0.0080 | 0.0152 | 0.0225 | 0.0336 | 0.0448 | 37% |

Where a shell is narrow, a measurement sees its thermal σ² and the static variance of its lengths added together. By kind, and split at any gap of over 0.2 Å, these are:

| Pair | Contacts in the primitive cell | Mean length (Å) | Static variance (Å²) | Thermal σ² at 20 K (Å²) | At 300 K | Range of lengths (Å) | Range of σ² at 300 K |
| --- | --- | --- | --- | --- | --- | --- | --- |
| K–O | 8 | 2.855 | 0.0306 | 0.0085 | 0.0318 | 2.623 to 3.126 | 0.0129 to 0.0584 |
| V–O | 48 | 1.725 | 0.0049 | 0.0018 | 0.0020 | 1.606 to 1.838 | 0.0014 to 0.0026 |
| Ag–O from 2.27 Å | 6 | 2.372 | 0.0054 | 0.0049 | 0.0201 | 2.272 to 2.473 | 0.0100 to 0.0304 |
| Ag–O from 2.75 Å | 2 | 2.777 | 0.0006 | 0.0116 | 0.0968 | 2.753 to 2.802 | 0.0883 to 0.1054 |
| Au–O | 18 | 1.987 | 0.0004 | 0.0020 | 0.0026 | 1.954 to 2.012 | 0.0023 to 0.0029 |
| Ag–Au | 4 | 2.917 | 0.0112 | 0.0037 | 0.0268 | 2.780 to 3.027 | 0.0100 to 0.0567 |

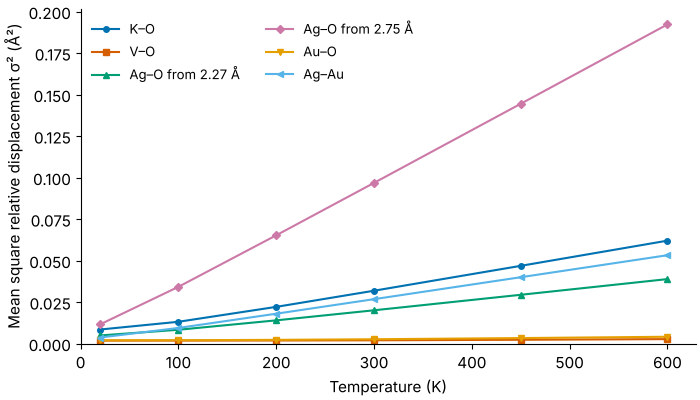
The mean σ² of each kind of near contact in S529. A stiff bond has a small value that rises slowly.

#### Pair distribution

Every pair within 13.5 Å adds a Gaussian of variance σ² at its distance. With ρᵢⱼ(r) the pairs of two elements per Å and per atom, each counted from both of its atoms, ρ the atoms per Å³ and w an element's weight, G(r) = Σ wᵢ·wⱼ·ρᵢⱼ(r)/(⟨w⟩²·r) − 4πr·ρ. Here ρ = 1/15.454. For X-rays w is taken as the atomic number, and for neutrons it is the natural element's scattering length in pymatgen's table. That length is negative for V, whose pairs with the other elements give negative peaks. At 300 K, in 1/Å²:

| r (Å) | X-rays | neutrons |
| --- | --- | --- |
| 1.20 | −0.98 | −0.98 |
| 1.30 | −1.06 | −1.06 |
| 1.40 | −1.14 | −1.14 |
| 1.50 | −1.21 | −1.22 |
| 1.60 | −0.59 | −1.50 |
| 1.70 | −0.16 | −1.72 |
| 1.80 | −0.33 | −1.77 |
| 1.90 | −0.62 | −0.31 |
| 2.00 | 0.84 | 2.37 |
| 2.10 | −1.36 | −1.12 |
| 2.20 | −1.68 | −1.56 |
| 2.30 | −1.70 | −1.51 |
| 2.40 | −1.79 | −1.61 |
| 2.50 | −1.86 | −1.54 |
| 2.60 | −1.73 | −0.57 |
| 2.70 | −1.14 | 1.18 |
| 2.80 | 0.29 | 3.11 |
| 2.90 | 2.79 | 3.32 |
| 3.00 | 4.55 | 1.77 |
| 3.10 | 3.10 | 0.61 |
| 3.20 | 0.53 | 0.16 |
| 3.30 | −0.06 | 0.41 |
| 3.40 | 0.49 | 1.03 |
| 3.50 | 0.76 | 1.40 |
| 3.60 | 2.04 | 1.12 |
| 3.70 | 0.09 | 0.49 |
| 3.80 | −0.75 | −0.25 |
| 3.90 | −1.03 | −0.61 |
| 4.00 | −1.22 | −0.95 |
| 4.10 | −1.46 | −1.56 |
| 4.20 | −1.52 | −1.88 |
| 4.30 | −1.06 | −1.75 |
| 4.40 | −0.04 | −1.09 |
| 4.50 | 0.77 | −0.48 |
| 4.60 | 0.85 | −0.43 |
| 4.70 | 0.73 | −0.35 |
| 4.80 | 0.71 | 0.09 |
| 4.90 | 0.70 | 0.63 |
| 5.00 | 0.50 | 0.90 |
| 5.10 | −0.01 | 0.77 |
| 5.20 | −0.78 | 0.39 |
| 5.30 | −1.52 | −0.04 |
| 5.40 | −1.82 | −0.32 |
| 5.50 | −1.45 | −0.35 |
| 5.60 | −0.65 | −0.15 |
| 5.70 | 0.03 | 0.16 |
| 5.80 | 0.29 | 0.42 |
| 5.90 | 0.09 | 0.61 |
| 6.00 | −0.22 | 0.75 |
| 6.10 | −0.39 | 0.84 |
| 6.20 | −0.25 | 0.88 |
| 6.30 | 0.26 | 0.89 |
| 6.40 | 0.67 | 0.67 |
| 6.50 | 0.60 | 0.12 |
| 6.60 | 0.44 | −0.44 |
| 6.70 | 0.33 | −0.79 |
| 6.80 | 0.03 | −1.00 |
| 6.90 | −0.36 | −1.11 |
| 7.00 | −0.60 | −1.13 |
| 7.10 | −0.48 | −1.00 |
| 7.20 | 0.00 | −0.72 |
| 7.30 | 0.56 | −0.30 |
| 7.40 | 0.97 | 0.18 |
| 7.50 | 1.02 | 0.55 |
| 7.60 | 0.64 | 0.62 |
| 7.70 | −0.08 | 0.35 |
| 7.80 | −0.91 | −0.11 |
| 7.90 | −1.51 | −0.52 |
| 8.00 | −1.65 | −0.67 |

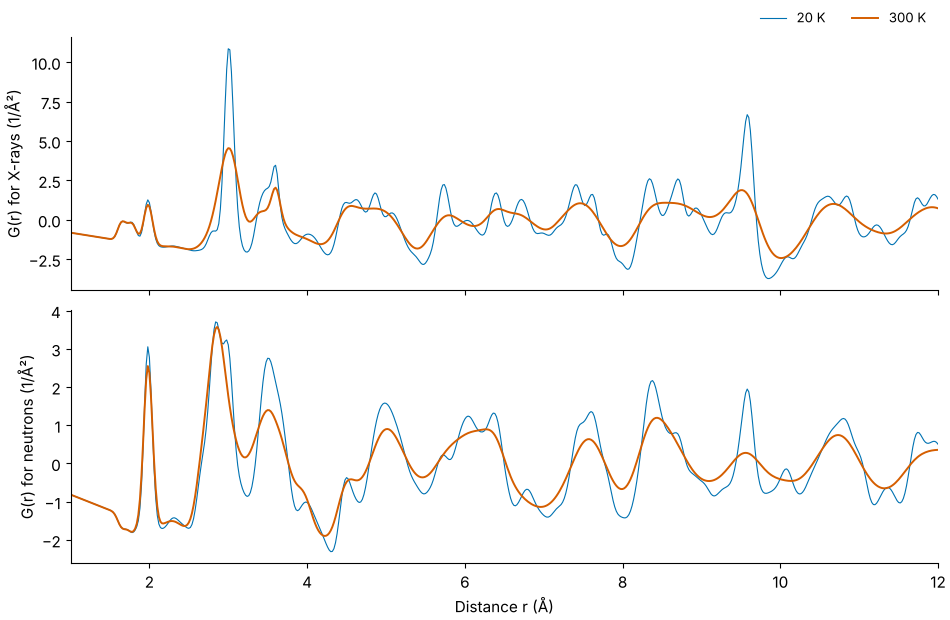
The reduced pair distribution function of S529 at 20 and 300 K, weighted for X-rays and for neutrons. The peaks' widths come from harmonic vibration alone, with no instrument's blur.

#### Kinetic energies and isotopes

An atom's kinetic energy K is half of its share of every mode's energy, and its mean force constant is its mass times its mean square angular frequency. K exceeds the classical 3kT/2 by an amount that, when hot, goes as the force constant over the mass, so among one element's sites the stiffest draws the heavy isotopes most. Modes too soft to count elsewhere are given their classical energy here. For a nominal isotope one unit heavier than the element's mean mass m, whether or not it has one, ln β = (K/kT − 3/2)/(m + 1), to first order in the mass. For the first site below at 300 K that is (57.060/25.852 − 1.5)/(16.00 + 1) = 41.60×10⁻³. Between two phases at equilibrium the difference of their 1000 ln β is the vibrational part of the fractionation, per thousand. In the heaviest elements the nucleus's size matters more.

| Element | Atoms | Nearest neighbour (Å) | K at 20 K (meV) | K at 300 K | K at 600 K | Force constant (N/m) | 1000 ln β at 300 K | At 600 K |
| --- | --- | --- | --- | --- | --- | --- | --- | --- |
| O | 1 | 1.644 | 40.774 | 57.060 | 88.402 | 297 | 41.60 | 12.34 |
| O | 1 | 1.695 | 42.340 | 56.178 | 87.347 | 261 | 39.59 | 11.14 |
| O | 1 | 1.606 | 38.676 | 55.792 | 87.618 | 275 | 38.72 | 11.45 |
| O | 1 | 1.783 | 38.504 | 53.935 | 86.039 | 225 | 34.49 | 9.65 |
| O | 1 | 1.631 | 37.183 | 54.707 | 86.889 | 254 | 36.25 | 10.62 |
| O | 1 | 1.763 | 39.411 | 54.475 | 86.386 | 235 | 35.72 | 10.05 |
| O | 1 | 1.768 | 38.708 | 54.460 | 86.433 | 237 | 35.68 | 10.10 |
| O | 1 | 1.690 | 42.335 | 56.345 | 87.460 | 264 | 39.98 | 11.27 |
| O | 1 | 1.750 | 39.933 | 54.778 | 86.558 | 240 | 36.41 | 10.24 |
| O | 1 | 1.668 | 39.663 | 56.447 | 87.956 | 284 | 40.21 | 11.83 |
| O | 1 | 1.708 | 42.757 | 56.464 | 87.488 | 264 | 40.24 | 11.30 |
| O | 1 | 1.644 | 41.112 | 57.481 | 88.702 | 306 | 42.56 | 12.68 |
| O | 1 | 1.613 | 37.985 | 55.370 | 87.335 | 267 | 37.76 | 11.13 |
| O | 1 | 1.711 | 42.278 | 56.152 | 87.300 | 259 | 39.53 | 11.09 |
| O | 1 | 1.649 | 40.924 | 57.507 | 88.730 | 307 | 42.62 | 12.71 |
| O | 1 | 1.781 | 39.074 | 54.572 | 86.460 | 237 | 35.94 | 10.13 |
| O | 1 | 1.708 | 42.184 | 56.060 | 87.257 | 258 | 39.32 | 11.04 |
| O | 1 | 1.768 | 38.800 | 54.049 | 86.102 | 227 | 34.75 | 9.72 |
| O | 1 | 1.775 | 38.673 | 54.061 | 86.140 | 228 | 34.78 | 9.77 |
| O | 1 | 1.706 | 42.753 | 56.412 | 87.454 | 263 | 40.13 | 11.26 |
| O | 1 | 1.768 | 38.749 | 54.312 | 86.303 | 233 | 35.35 | 9.95 |
| O | 1 | 1.615 | 38.058 | 55.335 | 87.309 | 266 | 37.68 | 11.10 |
| O | 1 | 1.684 | 42.513 | 56.428 | 87.526 | 266 | 40.16 | 11.34 |
| O | 1 | 1.606 | 38.677 | 55.780 | 87.607 | 275 | 38.69 | 11.44 |
| O | 1 | 1.673 | 39.268 | 56.334 | 87.917 | 283 | 39.95 | 11.79 |
| O | 1 | 1.623 | 37.125 | 54.748 | 86.927 | 255 | 36.34 | 10.66 |
| O | 1 | 1.645 | 41.207 | 57.545 | 88.724 | 306 | 42.71 | 12.71 |
| O | 1 | 1.778 | 39.908 | 54.701 | 86.499 | 238 | 36.23 | 10.18 |
| O | 1 | 1.686 | 42.277 | 56.295 | 87.434 | 263 | 39.86 | 11.24 |
| O | 1 | 1.751 | 38.576 | 54.319 | 86.333 | 234 | 35.36 | 9.99 |
| O | 1 | 1.778 | 39.000 | 54.023 | 86.075 | 226 | 34.69 | 9.69 |
| O | 1 | 1.684 | 42.943 | 56.826 | 87.764 | 272 | 41.07 | 11.61 |
| O | 1 | 1.774 | 38.633 | 54.118 | 86.167 | 229 | 34.91 | 9.80 |
| O | 1 | 1.649 | 41.042 | 57.144 | 88.431 | 298 | 41.79 | 12.37 |
| O | 1 | 1.691 | 42.765 | 56.616 | 87.614 | 268 | 40.59 | 11.44 |
| O | 1 | 1.645 | 41.236 | 57.630 | 88.785 | 308 | 42.90 | 12.78 |
| K | 1 | 2.623 | 11.850 | 40.163 | 78.257 | 44 | 1.34 | 0.34 |
| V | 1 | 1.644 | 37.275 | 53.716 | 86.024 | 721 | 11.12 | 3.15 |
| V | 1 | 1.645 | 37.441 | 53.862 | 86.103 | 728 | 11.23 | 3.18 |
| V | 1 | 1.631 | 37.322 | 53.995 | 86.227 | 741 | 11.33 | 3.23 |
| V | 1 | 1.606 | 35.699 | 53.415 | 85.916 | 715 | 10.90 | 3.11 |
| V | 1 | 1.613 | 35.919 | 53.504 | 85.947 | 716 | 10.97 | 3.12 |
| V | 1 | 1.606 | 35.569 | 53.299 | 85.851 | 709 | 10.81 | 3.09 |
| V | 1 | 1.615 | 36.115 | 53.559 | 85.992 | 721 | 11.01 | 3.14 |
| V | 1 | 1.645 | 37.542 | 53.867 | 86.103 | 728 | 11.24 | 3.18 |
| V | 1 | 1.623 | 37.236 | 53.930 | 86.188 | 737 | 11.28 | 3.21 |
| V | 1 | 1.649 | 37.606 | 53.925 | 86.141 | 731 | 11.28 | 3.20 |
| V | 1 | 1.649 | 37.148 | 53.607 | 85.943 | 714 | 11.04 | 3.12 |
| V | 1 | 1.644 | 37.518 | 53.853 | 86.105 | 729 | 11.23 | 3.18 |
| Ag | 1 | 2.272 | 7.658 | 39.418 | 77.879 | 56 | 0.23 | 0.06 |
| Ag | 1 | 2.419 | 6.794 | 39.270 | 77.804 | 43 | 0.17 | 0.04 |
| Au | 1 | 1.954 | 9.562 | 40.124 | 78.257 | 223 | 0.26 | 0.07 |
| Au | 1 | 2.002 | 8.258 | 39.963 | 78.177 | 197 | 0.23 | 0.06 |
| Au | 1 | 1.962 | 9.191 | 40.041 | 78.213 | 209 | 0.25 | 0.06 |
| Au | 1 | 2.008 | 8.943 | 40.021 | 78.204 | 206 | 0.24 | 0.06 |
| Au | 1 | 2.006 | 8.789 | 40.019 | 78.204 | 206 | 0.24 | 0.06 |
| Au | 1 | 1.963 | 9.705 | 40.122 | 78.254 | 222 | 0.26 | 0.07 |
| Au | 1 | 2.000 | 8.352 | 39.946 | 78.167 | 194 | 0.23 | 0.06 |
| Au | 1 | 1.995 | 8.133 | 39.932 | 78.161 | 192 | 0.23 | 0.06 |
| Au | 1 | 1.968 | 9.063 | 39.999 | 78.190 | 201 | 0.24 | 0.06 |

### Limits

As a test, six supercells were drawn from the harmonic phonons' own distribution of displacements, with zero-point motion. This is the rms force that the harmonic constants miss in them, as a share of the whole, at the first of 100, 300 and 600 K where it passes 40%. The test's supercell is smaller than the phonons', and has harmonic constants of its own. A large share need not shift an element's mean frequency much.

| T (K) | All atoms of S529 | O | K | V | Ag | Au |
| --- | --- | --- | --- | --- | --- | --- |
| 100 | 19% | 19% | 26% | 18% | 44% | 21% |
| 600 | 41% | 43% | 58% | 35% | 78% | 43% |

The motion is harmonic, so the peaks are symmetric. These values have no error bar of their own. For these phonons DFT's structure of S529 was relaxed afresh in the learned potential, which changed it by 1.8% in volume and up to 0.41 Å in an atom's place. The phonons are those of the result, which can differ from the search's structure too. With the force constants interpolated between the supercell's own wave vectors, S529 has imaginary modes down to 0.24i THz, which are left out of any sum that meets them. At q = (−1/6, −1/6, 0) in the conventional cell's reciprocal axes, interpolation gives 0.24i THz, and a supercell that holds that wave vector gives 0.17 THz. So that mode is an artefact of the interpolation. In S529 41% of the rms force at 600 K isn't harmonic, so its values at that temperature and above are rough. For Ag in S529 44% of the rms force isn't harmonic at 100 K, so that element's motion is rough from there. No separate long-range electric term is added to the phonons, so the splitting of longitudinal from transverse optical modes is missing at Γ and rough near it.

## Optical properties of KV12Ag2Au9O36 in polymorph S529

It is one ordered structure, in space group P1.

#### Set-up

The cell has 60 atoms, and these vectors in Å, which fix the axes x, y and z and all fractional coordinates: a₁ = (8.4751, -0.0098, 0.0168); a₂ = (-4.2377, 8.5935, -0.0213); a₃ = (-0.1721, -4.9333, 12.5235). The ground state is that of r²SCAN+rVV10 in VASP, at 600 eV on a 3×2×2 mesh, with 590 valence electrons.

```
       N       E                     dE             d eps       ncg     rms          rms(c)
DAV:   1    -0.100216087392E+04   -0.10022E+04   -0.26069E+01 10392   0.497E+01    0.170E+01
DAV:   2    -0.100198964598E+04    0.17123E+00   -0.27912E+01 10280   0.685E+01    0.258E+01
DAV:   3    -0.996222900471E+03    0.57667E+01   -0.83992E+00  9408   0.484E+01    0.913E+00
DAV:   4    -0.996473601648E+03   -0.25070E+00   -0.17187E+00 10880   0.844E+00    0.103E+01
DAV:   5    -0.996484926688E+03   -0.11325E-01   -0.22774E-01 11080   0.308E+00    0.103E+01
DAV:   6    -0.996478764434E+03    0.61623E-02   -0.51868E-02 11072   0.122E+00    0.101E+01
DAV:   7    -0.996349612259E+03    0.12915E+00   -0.16500E-01 10760   0.596E+00    0.523E+00
DAV:   8    -0.996385330887E+03   -0.35719E-01   -0.27411E-01 10624   0.339E+00    0.501E+00
DAV:   9    -0.996394629361E+03   -0.92985E-02   -0.50670E-02 10736   0.214E+00    0.470E+00
DAV:  10    -0.996394518170E+03    0.11119E-03   -0.25919E-02 10344   0.143E+00    0.388E+00
DAV:  11    -0.996373526548E+03    0.20992E-01   -0.23121E-02 10528   0.142E+00    0.273E+00
DAV:  12    -0.996361682873E+03    0.11844E-01   -0.10708E-02 10832   0.823E-01    0.216E+00
DAV:  13    -0.996354036263E+03    0.76466E-02   -0.67165E-03 10320   0.674E-01    0.165E+00
DAV:  14    -0.996350203093E+03    0.38332E-02   -0.42694E-03 10608   0.365E-01    0.140E+00
DAV:  15    -0.996346563044E+03    0.36400E-02   -0.27229E-03 10208   0.276E-01    0.107E+00
DAV:  16    -0.996344006901E+03    0.25561E-02   -0.31035E-03 10784   0.284E-01    0.707E-01
DAV:  17    -0.996342543408E+03    0.14635E-02   -0.24143E-03 10272   0.317E-01    0.403E-01
DAV:  18    -0.996342209224E+03    0.33418E-03   -0.15693E-03 10312   0.206E-01    0.211E-01
DAV:  19    -0.996342259397E+03   -0.50172E-04   -0.30049E-04  8040   0.137E-01    0.231E-01
DAV:  20    -0.996342272896E+03   -0.13500E-04   -0.34033E-05  4504   0.494E-02
   1 F= -.99634227E+03 E0= -.99634227E+03  d E =-.605736E-11
```

Its density was then held while many empty bands were found on other meshes. ε₂ is the sum of the squared dipoles of all the vertical transitions at each energy, broadened by Gaussians of 0.1 eV, since tetrahedra need too much memory in so large a cell. This treats electrons and holes as independent, so it has no excitons, no local fields and no transitions that need a phonon. These are the optical run's main settings.

```
ENCUT = 600
NBANDS = 552
ISMEAR = 0
SIGMA = 0.1
METAGGA = R2SCAN
LUSE_VDW = True
BPARAM = 11.95
CPARAM = 0.0093
ICHARG = 11
LOPTICS = True
OMEGAMAX = 120
NEDOS = 12001
CSHIFT = 1e-06
```

#### Convergence

On the 2×1×1 mesh VASP's real part begins with the static tensor:

```
  frequency dependent      REAL DIELECTRIC FUNCTION (independent particle, no local field effects) density-density
     E(ev)        X           Y           Z
    0.000000    5.930257    6.584647    6.420721
```

On the 3×2×2 mesh VASP's real part begins with the static tensor:

```
  frequency dependent      REAL DIELECTRIC FUNCTION (independent particle, no local field effects) density-density
     E(ev)        X           Y           Z
    0.000000    5.901037    6.581410    6.453541
```

| Mesh | Distinct points | Bands | Complete to (eV) | Least direct gap (eV) | ε₁(0) along x | Along y | Along z | Mean |
| --- | --- | --- | --- | --- | --- | --- | --- | --- |
| 2×1×1 | 2 | 552 | 23.13 | 1.419 | 5.928 | 6.583 | 6.419 | 6.310 |
| 3×2×2 | 8 | 560 | 23.66 | 1.409 | 5.900 | 6.579 | 6.452 | 6.310 |

A run is complete up to its top band's lowest level, measured from the valence top. VASP rounds the number of bands up to suit its processors, so two meshes can have unlike numbers. The finer mesh is the one used from here on. As a check, the static limit was also summed directly from the dipoles at the mesh's points, as ε = 1 + (8π e²/V) Σ w r²/ΔE, where r² is the squared dipole as a mean over x, y and z, with e² = 14.400 eV Å, V = 911.07 Å³ and w each point's weight with its spins. That gives 6.310, against 6.312 from VASP. Up to 21 eV, where both runs are complete, this sum is 6.155 on the coarser mesh and 6.146 on the finer. The table shows how this sum and the oscillator strengths build up with the transitions' energy.

| Up to (eV) | ε₁(0) so far | Electrons' worth of strength |
| --- | --- | --- |
| 2 | 1.289 | 0.56 |
| 3 | 1.962 | 3.47 |
| 4 | 2.956 | 11.62 |
| 5 | 3.826 | 23.18 |
| 6 | 4.391 | 34.34 |
| 7 | 4.817 | 46.16 |
| 8 | 5.189 | 59.97 |
| 9 | 5.464 | 72.98 |
| 10 | 5.610 | 81.52 |
| 12 | 5.743 | 92.03 |
| 14 | 5.856 | 104.67 |
| 16 | 5.959 | 120.08 |
| 18 | 6.044 | 136.21 |
| 20 | 6.113 | 152.62 |
| 22 | 6.181 | 172.56 |
| 24 | 6.234 | 190.66 |
| 26 | 6.262 | 202.36 |
| 28 | 6.274 | 208.16 |
| 30 | 6.278 | 210.39 |
| all | 6.310 | 255.78 |

A complete set of bands would give about the cell's 590 electrons, so 334 are missing, all in transitions above 23.66 eV. One electron's strength at the energy ΔE adds (4π e² ħ²/mV)/ΔE² = 1.51 eV²/ΔE² to the static permittivity. So the permittivity here is too low, by at most 334 × 1.51/23.66² = 0.90, and by less as far as those transitions lie higher.

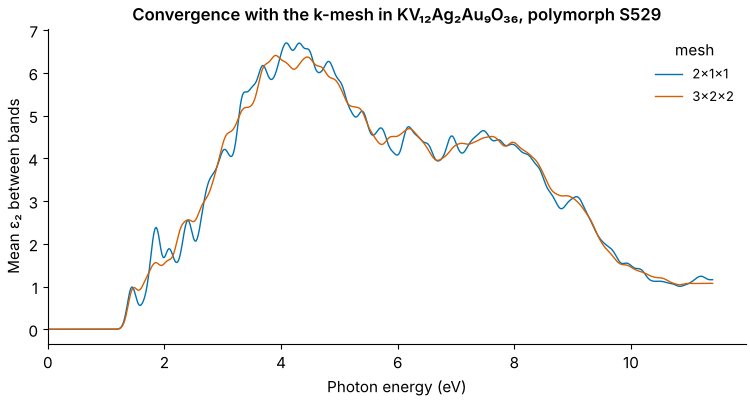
The mean ε₂ of transitions between bands on each k-mesh, as calculated, with no shift and no further smoothing.

#### The gap

The band edges were sought on the finer mesh and in a further run at the held density, at Γ and at the band edges' own points. These are VASP's levels in eV round the gap, where the edges and the least direct gap lie.

```
 k-point     1 :       0.3333    0.0000    0.0000
  band No.  band energies     occupation
    294       2.3440      2.00000
    295       2.6567      2.00000
    296       4.0654      0.00000
    297       4.1724      0.00000
 k-point     2 :       0.0000    0.3333    0.0000
  band No.  band energies     occupation
    294       2.3596      2.00000
    295       2.6444      2.00000
    296       4.0640      0.00000
    297       4.2003      0.00000
```

So r²SCAN+rVV10 has the valence top at (0.333, 0, 0) and the conduction bottom at (0, 0.333, 0), and its gap is 4.0640 − 2.6567 = 1.407 eV. The least direct gap is 1.409 eV, at (0.333, 0, 0).

A semilocal functional tends to make gaps too narrow, so the levels were calculated again in the hybrid HSE06. A gap needs fewer k-points than a spectrum does. It was run at 500 eV on a 2×2×1 mesh, with the band edges' own points added at no weight where the mesh lacks them. r²SCAN was run first with the same settings and no rVV10, to give the starting orbitals and a gap to compare with.

```
 k-point     2 :       0.5000    0.0000    0.0000
  band No.  band energies     occupation
    294       2.3523      2.00000
    295       2.6761      2.00000
    296       4.0961      0.00000
    297       4.1500      0.00000
 k-point     6 :       0.0000    0.3333    0.0000
  band No.  band energies     occupation
    294       2.3765      2.00000
    295       2.6616      2.00000
    296       4.0834      0.00000
    297       4.2222      0.00000
 k-point     5 :       0.3333    0.0000    0.0000
  band No.  band energies     occupation
    294       2.3579      2.00000
    295       2.6755      2.00000
    296       4.0854      0.00000
    297       4.1925      0.00000
```

Its gap is 4.0834 − 2.6761 = 1.407 eV, and its least direct gap among these few points 1.410 eV. The hybrid then took these settings and cycles.

```
ENCUT = 500
NBANDS = 344
GGA = PE
LHFCALC = True
HFSCREEN = 0.20787
PRECFOCK = Fast
```

```
       N       E                     dE             d eps       ncg     rms          rms(c)
DAV:   1    -0.518493949525E+03   -0.51849E+03   -0.11352E+01  7720   0.329E+01    0.146E+01
DAV:   2    -0.517853243600E+03    0.64071E+00   -0.18133E+00  7808   0.137E+01    0.105E+01
DAV:   3    -0.517980343805E+03   -0.12710E+00   -0.87887E-01  8000   0.664E+00    0.821E+00
DAV:   4    -0.517948710020E+03    0.31634E-01   -0.16991E-01  6936   0.378E+00    0.649E+00
DAV:   5    -0.517951970326E+03   -0.32603E-02   -0.10766E-01  7040   0.176E+00    0.512E+00
DAV:   6    -0.517954143923E+03   -0.21736E-02   -0.18904E-02  5640   0.125E+00    0.404E+00
DAV:   7    -0.517952807585E+03    0.13363E-02   -0.28723E-03  3256   0.702E-01    0.312E+00
DAV:   8    -0.517952870285E+03   -0.62700E-04   -0.18420E-03  3024   0.471E-01
   1 F= -.51795287E+03 E0= -.51795287E+03  d E =-.615136E-31
```

These are its levels at every point that was run.

```
 k-point     1 :       0.0000    0.0000    0.0000
  band No.  band energies     occupation
    294       2.1291      2.00000
    295       2.3117      2.00000
    296       4.4759      0.00000
    297       4.6602      0.00000
 k-point     2 :       0.5000    0.0000    0.0000
  band No.  band energies     occupation
    294       1.9436      2.00000
    295       2.3551      2.00000
    296       4.4757      0.00000
    297       4.5473      0.00000
 k-point     3 :       0.0000    0.5000    0.0000
  band No.  band energies     occupation
    294       2.0314      2.00000
    295       2.3559      2.00000
    296       4.4784      0.00000
    297       4.5944      0.00000
 k-point     4 :       0.5000    0.5000    0.0000
  band No.  band energies     occupation
    294       2.1508      2.00000
    295       2.2828      2.00000
    296       4.4767      0.00000
    297       4.5689      0.00000
 k-point     5 :       0.3333    0.0000    0.0000
  band No.  band energies     occupation
    294       1.9826      2.00000
    295       2.3541      2.00000
    296       4.4656      0.00000
    297       4.5887      0.00000
 k-point     6 :       0.0000    0.3333    0.0000
  band No.  band energies     occupation
    294       2.0113      2.00000
    295       2.3539      2.00000
    296       4.4671      0.00000
    297       4.6090      0.00000
```

The valence top lies at (0, 0.5, 0) and the conduction bottom at (0.333, 0, 0), so the gap is 4.4656 − 2.3559 = 2.110 eV. Among these points the least direct gap is 2.111 eV, at (0.333, 0, 0). At the same settings the hybrid thus changes the gap by +0.702 eV. Those settings, with no rVV10, a lower cutoff and fewer points, take the gap from r²SCAN+rVV10's 1.407 to 1.407 eV, which no error bar here covers. Against the gap of the spectrum's own bands, HSE06's lies 2.1097 − 1.4073 = 0.7024 eV higher. Moving all their empty levels up by that puts their least direct gap at 1.409 + 0.702 = 2.11 eV.

For an error bar both were run again on a 1×1×1 mesh. First r²SCAN, then HSE06:

```
 k-point     2 :       0.3333    0.0000    0.0000
  band No.  band energies     occupation
    294       2.3711      2.00000
    295       2.6845      2.00000
    296       4.0900      0.00000
    297       4.1943      0.00000
 k-point     3 :       0.0000    0.3333    0.0000
  band No.  band energies     occupation
    294       2.3880      2.00000
    295       2.6679      2.00000
    296       4.0869      0.00000
    297       4.2225      0.00000
```

```
 k-point     2 :       0.3333    0.0000    0.0000
  band No.  band energies     occupation
    294       1.9935      2.00000
    295       2.3690      2.00000
    296       4.4657      0.00000
    297       4.5883      0.00000
```

Here the gaps are 4.0869 − 2.6845 = 1.402 eV and 4.4657 − 2.3690 = 2.097 eV, so the hybrid's change is +0.694 eV. HSE06's gaps on the two meshes differ by |2.1097 − 2.0967| = 0.0130 eV.

Heavy atoms' orbitals make up part of the band edges, so r²SCAN was also run with spinors and spin–orbit coupling, self-consistently on a 2×2×1 mesh with the band edges' own points added. Without the coupling it gave edges that are already printed above. These are the edges with it, where each level holds one electron.

```
 k-point     5 :       0.3333    0.0000    0.0000
  band No.  band energies     occupation
    587       2.4450      1.00000
    588       2.4654      1.00000
    589       2.7509      1.00000
    590       2.7576      1.00000
    591       4.0907      0.00000
    592       4.0960      0.00000
    593       4.1966      0.00000
    594       4.2014      0.00000
 k-point     6 :       0.0000    0.3333    0.0000
  band No.  band energies     occupation
    587       2.4652      1.00000
    588       2.4981      1.00000
    589       2.7338      1.00000
    590       2.7482      1.00000
    591       4.0902      0.00000
    592       4.0950      0.00000
    593       4.2248      0.00000
    594       4.2355      0.00000
```

The gap goes from 4.0834 − 2.6761 = 1.407 eV to 4.0902 − 2.7576 = 1.333 eV, a change of -0.075 eV. Added to HSE06's gap, that gives 2.04 eV. The spectrum below leaves the coupling out.

#### Which transitions are allowed

A transition's oscillator strength along an axis is f = ΔE |r|² / (ħ²/2m), with r the dipole between its two states, read from VASP's file WAVEDER. It is added up over degenerate levels, for one spin. ħ²/2m is 3.810 eV Å². Here and below, physical constants are CODATA's. V1 is the highest filled band and C1 the lowest empty one. Here a transition counts as allowed if f reaches 0.05 along some axis, as forbidden if it stays under 0.001, and as weak in between. These are the lowest at the points of the further run, among those from at most the 11 highest filled bands to at most the 7 lowest empty ones, with r²SCAN+rVV10's own energies.

At (0.333, 0, 0):

| ΔE (eV) | From | To | r² along x, y, z (Å²) | f along x | f along y | f along z | Kind |
| --- | --- | --- | --- | --- | --- | --- | --- |
| 1.409 | V1 (Au d 61% and O p 15%) | C1 (V d 76% and O p 13%) | 0.5306, 0.0091, 0.0230 | 0.1962 | 0.0034 | 0.0085 | allowed |
| 1.516 | V1 (Au d 61% and O p 15%) | C2 (V d 76% and O p 15%) | 0.1070, 0.0787, 0.0062 | 0.0425 | 0.0313 | 0.0025 | weak |
| 1.643 | V1 (Au d 61% and O p 15%) | C3 (V d 73% and O p 17%) | 0.0298, 0.0236, 0.0369 | 0.0128 | 0.0102 | 0.0159 | weak |
| 1.721 | V2 (Ag d 36%, Au d 29%, O p 18% and V d 10%) | C1 (V d 76% and O p 13%) | 0.0268, 0.0576, 0.0168 | 0.0121 | 0.0261 | 0.0076 | weak |
| 1.724 | V1 (Au d 61% and O p 15%) | C4 (V d 74% and O p 16%) | 0.0243, 0.0363, 0.0858 | 0.0110 | 0.0164 | 0.0388 | weak |
| 1.740 | V1 (Au d 61% and O p 15%) | C5 (V d 75% and O p 18%) | 0.0128, 0.0036, 0.0360 | 0.0059 | 0.0016 | 0.0164 | weak |
| 1.745 | V3 (Au d 39%, Ag d 27%, O p 16% and V d 10%) | C1 (V d 76% and O p 13%) | 0.0511, 0.1227, 0.0061 | 0.0234 | 0.0562 | 0.0028 | allowed |
| 1.820 | V1 (Au d 61% and O p 15%) | C6 (V d 76% and O p 16%) | 0.0573, 0.0174, 0.0408 | 0.0273 | 0.0083 | 0.0195 | weak |
| 1.828 | V2 (Ag d 36%, Au d 29%, O p 18% and V d 10%) | C2 (V d 76% and O p 15%) | 0.0845, 0.0682, 0.0047 | 0.0406 | 0.0327 | 0.0023 | weak |
| 1.841 | V4 (Au d 52%, O p 17% and Ag d 12%) | C1 (V d 76% and O p 13%) | 0.0592, 0.0099, 0.0034 | 0.0286 | 0.0048 | 0.0017 | weak |
| 1.852 | V3 (Au d 39%, Ag d 27%, O p 16% and V d 10%) | C2 (V d 76% and O p 15%) | 0.0131, 0.0592, 0.0094 | 0.0064 | 0.0288 | 0.0046 | weak |
| 1.869 | V1 (Au d 61% and O p 15%) | C7 (V d 75% and O p 17%) | 0.0205, 0.0169, 0.0007 | 0.0101 | 0.0083 | 0.0003 | weak |

At (0, 0.333, 0):

| ΔE (eV) | From | To | r² along x, y, z (Å²) | f along x | f along y | f along z | Kind |
| --- | --- | --- | --- | --- | --- | --- | --- |
| 1.420 | V1 (Au d 56%, O p 15% and V d 12%) | C1 (V d 75% and O p 14%) | 0.0004, 0.3770, 0.0496 | 0.0002 | 0.1405 | 0.0185 | allowed |
| 1.556 | V1 (Au d 56%, O p 15% and V d 12%) | C2 (V d 71% and O p 16%) | 0.0090, 0.1020, 0.0015 | 0.0037 | 0.0416 | 0.0006 | weak |
| 1.643 | V1 (Au d 56%, O p 15% and V d 12%) | C3 (V d 73% and O p 16%) | 0.0183, 0.0661, 0.0223 | 0.0079 | 0.0285 | 0.0096 | weak |
| 1.704 | V2 (Au d 56%, O p 13% and Ag d 12%) | C1 (V d 75% and O p 14%) | 0.0304, 0.0433, 0.0181 | 0.0136 | 0.0194 | 0.0081 | weak |
| 1.736 | V1 (Au d 56%, O p 15% and V d 12%) | C4 (V d 73% and O p 18%) | 0.0012, 0.0440, 0.1103 | 0.0006 | 0.0201 | 0.0503 | allowed |
| 1.758 | V3 (Ag d 51%, O p 20%, Au d 12% and V d 11%) | C1 (V d 75% and O p 14%) | 0.0145, 0.0053, 0.0044 | 0.0067 | 0.0024 | 0.0020 | weak |
| 1.799 | V1 (Au d 56%, O p 15% and V d 12%) | C5 (V d 75% and O p 18%) | 0.0036, 0.0146, 0.0158 | 0.0017 | 0.0069 | 0.0075 | weak |
| 1.831 | V1 (Au d 56%, O p 15% and V d 12%) | C6 (V d 77% and O p 16%) | 0.0026, 0.0453, 0.1675 | 0.0012 | 0.0218 | 0.0805 | allowed |
| 1.841 | V2 (Au d 56%, O p 13% and Ag d 12%) | C2 (V d 71% and O p 16%) | 0.0005, 0.0375, 0.0048 | 0.0003 | 0.0181 | 0.0023 | weak |
| 1.894 | V3 (Ag d 51%, O p 20%, Au d 12% and V d 11%) | C2 (V d 71% and O p 16%) | 0.0050, 0.0073, 0.0015 | 0.0025 | 0.0036 | 0.0008 | weak |
| 1.910 | V1 (Au d 56%, O p 15% and V d 12%) | C7 (V d 74% and O p 17%) | 0.0006, 0.0077, 0.0266 | 0.0003 | 0.0039 | 0.0133 | weak |
| 1.914 | V4 (Au d 61% and O p 15%) | C1 (V d 75% and O p 14%) | 0.0177, 0.0329, 0.0177 | 0.0089 | 0.0165 | 0.0089 | weak |

At Γ:

| ΔE (eV) | From | To | r² along x, y, z (Å²) | f along x | f along y | f along z | Kind |
| --- | --- | --- | --- | --- | --- | --- | --- |
| 1.471 | V1 (Au d 61% and O p 13%) | C1 (V d 71% and O p 14%) | 0.0531, 0.0002, 0.0682 | 0.0205 | 0.0001 | 0.0263 | weak |
| 1.627 | V1 (Au d 61% and O p 13%) | C2 (V d 76% and O p 17%) | 0.0019, 0.1281, 0.0115 | 0.0008 | 0.0547 | 0.0049 | allowed |
| 1.629 | V2 (Au d 58%, O p 13% and V d 10%) | C1 (V d 71% and O p 14%) | 0.0206, 0.0415, 0.0116 | 0.0088 | 0.0177 | 0.0050 | weak |
| 1.640 | V1 (Au d 61% and O p 13%) | C3 (V d 72% and O p 18%) | 0.0045, 0.0024, 0.0379 | 0.0019 | 0.0010 | 0.0163 | weak |
| 1.765 | V1 (Au d 61% and O p 13%) | C4 (V d 75% and O p 17%) | 0.0006, 0.0147, 0.0527 | 0.0003 | 0.0068 | 0.0244 | weak |
| 1.769 | V3 (Ag d 51%, O p 21%, Au d 12% and V d 10%) | C1 (V d 71% and O p 14%) | 0.0399, 0.0062, 0.0286 | 0.0185 | 0.0029 | 0.0133 | weak |
| 1.785 | V2 (Au d 58%, O p 13% and V d 10%) | C2 (V d 76% and O p 17%) | 0.0002, 0.2731, 0.0036 | 0.0001 | 0.1280 | 0.0017 | allowed |
| 1.799 | V2 (Au d 58%, O p 13% and V d 10%) | C3 (V d 72% and O p 18%) | 0.0003, 0.0013, 0.0430 | 0.0002 | 0.0006 | 0.0203 | weak |
| 1.802 | V1 (Au d 61% and O p 13%) | C5 (V d 75% and O p 17%) | 0.0045, 0.0007, 0.0004 | 0.0021 | 0.0003 | 0.0002 | weak |
| 1.866 | V4 (Au d 51%, O p 17% and Ag d 13%) | C1 (V d 71% and O p 14%) | 0.0286, 0.0423, 0.0532 | 0.0140 | 0.0207 | 0.0261 | weak |
| 1.878 | V1 (Au d 61% and O p 13%) | C6 (V d 71% and O p 14%) | 0.0461, 0.0482, 0.4614 | 0.0227 | 0.0238 | 0.2274 | allowed |
| 1.907 | V1 (Au d 61% and O p 13%) | C7 (V d 74% and O p 14%) | 0.0109, 0.3342, 0.0361 | 0.0054 | 0.1673 | 0.0181 | allowed |

The lowest transition, at (0.333, 0, 0), goes from Au d 61% and O p 15% to V d 76% and O p 13%. It is allowed, with f = 0.196 along x.

#### The spectrum

These are rows of VASP's imaginary part, every 0.1 eV and then every 0.5, on the 3×2×2 mesh, from just under the gap, before any shift.

```
  frequency dependent IMAGINARY DIELECTRIC FUNCTION (independent particle, no local field effects) density-density
     E(ev)      X         Y         Z
    1.200000    0.009258    0.001764    0.000715
    1.300000    0.270495    0.082179    0.028572
    1.400000    1.368766    0.604333    0.195467
    1.500000    1.575479    0.990084    0.328959
    1.600000    1.236851    0.996599    0.589712
    1.700000    1.310193    1.086008    1.201705
    1.800000    1.217286    1.349389    1.949694
    1.900000    1.024973    1.682579    1.972649
    2.000000    1.040588    1.760665    1.865319
    2.100000    1.110790    1.869276    1.933654
    2.200000    1.148114    2.574228    2.261756
    2.300000    1.389650    2.970461    2.845119
    2.400000    1.461003    3.200856    2.967632
    2.500000    1.607667    3.184985    2.860386
    2.600000    1.944727    3.252016    3.188073
    2.700000    2.400787    3.335510    3.300895
    2.800000    2.962068    3.511126    3.400352
    2.900000    3.596973    4.017348    3.749539
    3.000000    4.299817    4.536238    4.195079
    3.100000    4.615862    4.702737    4.474661
    3.200000    4.496639    4.958457    4.654868
    3.300000    4.619107    5.417828    5.107494
    3.400000    4.830652    5.453476    5.324754
    3.500000    4.663571    5.497241    5.535286
    3.600000    4.651052    6.139467    6.127053
    3.700000    4.865632    6.865772    6.694843
    3.800000    4.922565    7.008969    6.937100
    3.900000    5.239108    6.811763    7.184499
    4.000000    5.189864    6.665057    7.093391
    4.100000    5.336460    6.515548    6.812866
    4.200000    5.280500    6.527654    6.422109
    4.300000    5.338230    6.624009    6.511321
    4.400000    5.657423    6.762595    6.609592
    4.500000    5.660928    6.722381    6.688163
    4.600000    5.651141    6.287162    6.641439
    4.700000    5.599443    6.188598    6.547131
    4.800000    5.553918    6.150950    6.066248
    4.900000    5.702340    5.860174    5.971219
    5.000000    5.333957    5.692462    6.088786
    5.100000    4.985473    5.619291    5.621062
    5.200000    5.108931    5.434887    5.086549
    5.300000    5.292161    5.241121    5.031876
    5.400000    5.222128    5.018699    5.002133
    5.500000    5.013483    4.611417    4.631124
    5.600000    4.813143    4.371979    4.328094
    5.700000    4.542310    4.293482    4.158623
    5.800000    4.554789    4.389317    4.253903
    5.900000    4.677068    4.557068    4.295786
    6.000000    4.683573    4.537707    4.327836
    6.100000    4.674082    4.682735    4.502530
    6.200000    4.459361    4.900013    4.696350
    6.300000    4.294372    4.822019    4.660032
    6.400000    4.143480    4.718072    4.465067
    6.500000    3.956855    4.552078    4.222896
    6.600000    3.714037    4.333578    4.064765
    6.700000    3.648083    4.222301    3.997802
    6.800000    3.840579    4.259430    4.014130
    6.900000    3.915342    4.458420    4.116105
    7.000000    3.960250    4.673867    4.253826
    7.100000    3.990265    4.704533    4.361341
    7.200000    3.960097    4.682153    4.364875
    7.300000    3.820345    4.797936    4.489537
    7.400000    3.746081    4.944544    4.608980
    7.500000    3.726202    5.028272    4.698862
    7.600000    3.580449    5.146495    4.794688
    7.700000    3.540779    5.153592    4.694017
    7.800000    3.518961    4.908999    4.504254
    7.900000    3.696682    4.701624    4.555438
    8.000000    3.870426    4.684384    4.543555
    8.100000    3.807958    4.536116    4.397358
    8.200000    3.604397    4.494109    4.361852
    8.300000    3.469874    4.332414    4.337800
    8.400000    3.333218    4.152763    4.205385
    8.500000    3.206138    3.822672    3.884935
    8.600000    3.097304    3.517255    3.412291
    8.700000    2.981078    3.364785    3.189575
    8.800000    3.001284    3.223673    3.147087
    8.900000    3.108605    3.100700    3.126304
    9.000000    3.092780    3.001900    3.111867
    9.100000    2.880514    2.924320    3.090394
    9.200000    2.678752    2.799418    2.892453
    9.300000    2.491544    2.588988    2.654488
    9.400000    2.295989    2.282844    2.287327
    9.500000    2.140805    1.953423    1.945241
    9.600000    2.017327    1.771089    1.748055
    9.700000    1.850773    1.635589    1.576117
    9.800000    1.704044    1.504130    1.416334
    9.900000    1.697719    1.464808    1.355212
   10.000000    1.654575    1.390694    1.322238
   10.100000    1.558005    1.310429    1.273603
   10.200000    1.466439    1.277477    1.275052
   10.300000    1.346600    1.208293    1.249869
   10.400000    1.259586    1.178089    1.213997
   10.500000    1.185145    1.224910    1.204425
   10.600000    1.116461    1.201939    1.165785
   10.700000    1.065348    1.128621    1.072870
   10.800000    1.081457    1.069441    0.998993
   10.900000    1.064269    1.070623    1.031820
   11.000000    1.058816    1.059559    1.101829
   11.100000    1.094475    1.018316    1.095894
   11.200000    1.078447    1.027192    1.105317
   11.300000    1.053246    1.043055    1.123743
   11.400000    1.094193    1.036943    1.089934
   11.500000    1.106538    1.027413    1.046142
   12.000000    1.165712    1.069315    1.064826
   12.500000    1.083653    1.075813    1.115338
   13.000000    1.151969    1.142298    1.151340
   13.500000    1.282759    1.216292    1.197657
   14.000000    1.256418    1.150112    1.189395
   14.500000    1.210140    1.216127    1.188861
   15.000000    1.274699    1.245922    1.276161
   15.500000    1.253700    1.224079    1.230227
   16.000000    1.279550    1.183294    1.109231
   16.500000    1.254397    1.141648    1.142924
   17.000000    1.228007    1.088167    1.130850
   17.500000    1.153211    1.013164    1.058783
   18.000000    1.128689    1.015760    1.024227
   18.500000    1.122513    1.038001    1.001355
   19.000000    1.088941    0.976945    1.022090
   19.500000    1.013729    1.024661    1.003927
   20.000000    0.982060    0.982015    0.996887
   20.500000    0.977728    1.038967    1.092045
   21.000000    1.134571    1.219798    1.235134
   21.500000    1.149527    1.138319    1.205429
   22.000000    1.066778    1.075097    1.110659
   22.500000    1.091831    0.957585    0.992814
   23.000000    1.035310    0.879329    0.898679
   23.500000    0.949071    0.828406    0.825848
```

Every transition under 30 eV was moved up by the 0.702 eV that brings the gap to HSE06's, with its dipole kept, and ε₁ was found again. That takes the mean static permittivity from 6.31 to 5.60, with principal values from 5.07 to 6.45.

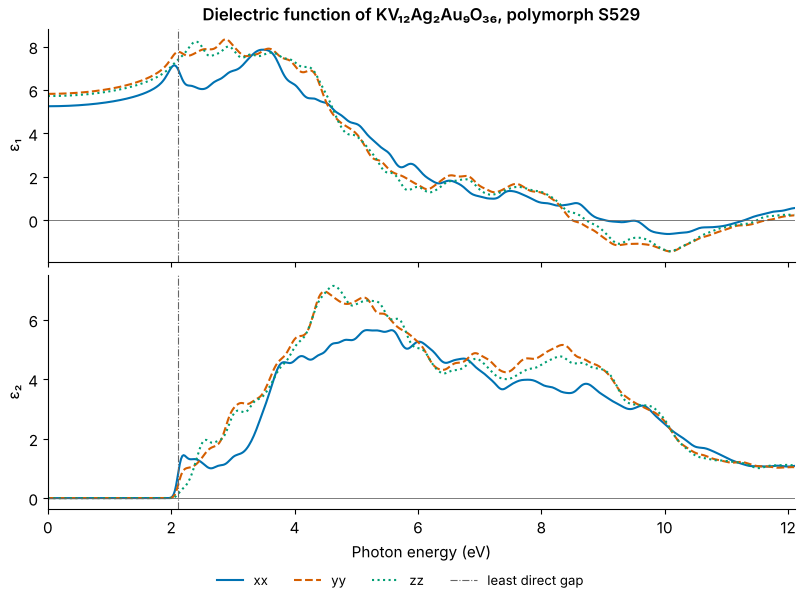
The real (top) and imaginary (bottom) diagonal parts of the dielectric tensor from independent transitions in r²SCAN+rVV10, moved up by 0.70 eV to HSE06's gap, smoothed by 0.05 eV.

The table gives the tensor that results, in the axes above, each value as a mean over 0.02 eV. The complex index is n + ik = √ε, the absorption coefficient is α = 4πk/λ, and the reflectance face on is |(√ε − 1)/(√ε + 1)|². In the table n, k and α are those of the mean of the tensor's diagonal, and R is the mean over its three principal polarisations.

| Energy (eV) | ε₁ xx | ε₁ yy | ε₁ zz | ε₁ xy | ε₁ xz | ε₁ yz | ε₂ xx | ε₂ yy | ε₂ zz | ε₂ xy | ε₂ xz | ε₂ yz | n | k | α (1/µm) | R (%) |
| --- | --- | --- | --- | --- | --- | --- | --- | --- | --- | --- | --- | --- | --- | --- | --- | --- |
| 0.0 | 5.25 | 5.82 | 5.72 | -0.04 | -0.02 | -0.68 | 0.00 | 0.00 | 0.00 | 0.00 | 0.00 | 0.00 | 2.366 | 0.000 | 0.00 | 16.4 |
| 0.5 | 5.29 | 5.87 | 5.77 | -0.04 | -0.02 | -0.69 | 0.00 | 0.00 | 0.00 | 0.00 | 0.00 | 0.00 | 2.376 | 0.000 | 0.00 | 16.5 |
| 1.0 | 5.45 | 6.05 | 5.93 | -0.05 | -0.02 | -0.70 | 0.00 | 0.00 | 0.00 | 0.00 | 0.00 | 0.00 | 2.410 | 0.000 | 0.00 | 17.0 |
| 1.2 | 5.55 | 6.16 | 6.04 | -0.05 | -0.02 | -0.71 | 0.00 | 0.00 | 0.00 | 0.00 | 0.00 | 0.00 | 2.433 | 0.000 | 0.00 | 17.4 |
| 1.3 | 5.61 | 6.23 | 6.11 | -0.05 | -0.02 | -0.72 | 0.00 | 0.00 | 0.00 | 0.00 | 0.00 | 0.00 | 2.447 | 0.000 | 0.00 | 17.5 |
| 1.4 | 5.69 | 6.32 | 6.19 | -0.05 | -0.02 | -0.73 | 0.00 | 0.00 | 0.00 | 0.00 | 0.00 | 0.00 | 2.462 | 0.000 | 0.00 | 17.8 |
| 1.5 | 5.78 | 6.41 | 6.27 | -0.05 | -0.02 | -0.73 | 0.00 | 0.00 | 0.00 | 0.00 | 0.00 | 0.00 | 2.481 | 0.000 | 0.00 | 18.0 |
| 1.6 | 5.89 | 6.52 | 6.37 | -0.04 | -0.02 | -0.74 | 0.00 | 0.00 | 0.00 | 0.00 | 0.00 | 0.00 | 2.502 | 0.000 | 0.00 | 18.3 |
| 1.7 | 6.02 | 6.66 | 6.49 | -0.04 | -0.02 | -0.75 | 0.00 | 0.00 | 0.00 | 0.00 | 0.00 | 0.00 | 2.528 | 0.000 | 0.00 | 18.7 |
| 1.8 | 6.21 | 6.83 | 6.64 | -0.03 | -0.01 | -0.75 | 0.00 | 0.00 | 0.00 | 0.00 | 0.00 | 0.00 | 2.561 | 0.000 | 0.00 | 19.1 |
| 1.9 | 6.51 | 7.06 | 6.82 | -0.01 | -0.01 | -0.76 | 0.00 | 0.00 | 0.00 | 0.00 | 0.00 | 0.00 | 2.607 | 0.000 | 0.00 | 19.8 |
| 2.0 | 7.08 | 7.44 | 7.08 | 0.05 | -0.01 | -0.76 | 0.00 | 0.00 | 0.00 | 0.00 | 0.00 | 0.00 | 2.683 | 0.000 | 0.00 | 20.8 |
| 2.1 | 7.15 | 7.84 | 7.38 | 0.02 | -0.01 | -0.78 | 0.00 | 0.00 | 0.00 | 0.00 | 0.00 | 0.00 | 2.730 | 0.000 | 0.00 | 21.5 |
| 2.2 | 6.25 | 7.62 | 7.60 | -0.22 | 0.06 | -0.71 | 1.55 | 1.01 | 0.34 | 0.21 | 0.02 | -0.04 | 2.682 | 0.180 | 4.02 | 21.1 |
| 2.3 | 6.22 | 7.56 | 8.02 | -0.24 | 0.00 | -0.61 | 1.26 | 1.02 | 0.59 | 0.04 | 0.06 | 0.10 | 2.702 | 0.177 | 4.12 | 21.3 |
| 2.4 | 6.11 | 7.72 | 8.29 | -0.17 | 0.08 | -0.81 | 1.34 | 1.11 | 1.23 | 0.02 | 0.07 | 0.31 | 2.725 | 0.225 | 5.48 | 21.6 |
| 2.5 | 6.02 | 7.87 | 8.03 | -0.16 | 0.02 | -0.94 | 1.20 | 1.35 | 1.94 | 0.05 | 0.28 | 0.06 | 2.717 | 0.276 | 6.98 | 21.6 |
| 2.6 | 6.11 | 7.88 | 7.49 | -0.27 | -0.28 | -0.67 | 1.00 | 1.65 | 1.93 | 0.12 | 0.27 | 0.15 | 2.691 | 0.284 | 7.47 | 21.4 |
| 2.7 | 6.40 | 7.87 | 7.65 | -0.36 | -0.34 | -0.76 | 1.03 | 1.74 | 1.85 | -0.04 | 0.02 | 0.50 | 2.718 | 0.283 | 7.74 | 21.8 |
| 2.8 | 6.49 | 8.17 | 7.69 | -0.31 | -0.30 | -1.03 | 1.11 | 1.85 | 1.94 | -0.12 | -0.07 | 0.63 | 2.746 | 0.298 | 8.45 | 22.2 |
| 2.9 | 6.74 | 8.42 | 8.06 | -0.27 | -0.23 | -1.34 | 1.15 | 2.52 | 2.22 | -0.14 | -0.22 | 0.87 | 2.804 | 0.350 | 10.29 | 23.2 |
| 3.0 | 6.89 | 8.03 | 7.90 | -0.35 | -0.06 | -2.11 | 1.41 | 3.02 | 2.86 | -0.09 | -0.18 | 0.69 | 2.792 | 0.435 | 13.22 | 23.5 |
| 3.1 | 6.97 | 7.75 | 7.50 | -0.52 | -0.11 | -2.31 | 1.47 | 3.22 | 2.98 | -0.31 | -0.10 | -0.03 | 2.760 | 0.463 | 14.56 | 22.9 |
| 3.2 | 7.27 | 7.50 | 7.50 | -0.37 | -0.15 | -2.14 | 1.58 | 3.15 | 2.83 | -0.59 | -0.24 | -0.34 | 2.762 | 0.456 | 14.79 | 22.8 |
| 3.3 | 7.58 | 7.63 | 7.69 | -0.12 | 0.07 | -2.06 | 1.91 | 3.21 | 3.14 | -0.74 | -0.30 | -0.63 | 2.807 | 0.491 | 16.41 | 23.6 |
| 3.4 | 7.83 | 7.63 | 7.51 | 0.23 | 0.15 | -1.84 | 2.40 | 3.35 | 3.33 | -0.73 | -0.09 | -0.65 | 2.819 | 0.537 | 18.49 | 24.0 |
| 3.5 | 7.86 | 7.85 | 7.64 | 0.49 | 0.00 | -2.00 | 2.98 | 3.53 | 3.43 | -0.44 | -0.05 | -0.60 | 2.849 | 0.581 | 20.61 | 24.6 |
| 3.6 | 7.81 | 7.94 | 7.73 | 0.41 | 0.07 | -2.26 | 3.57 | 4.02 | 3.75 | -0.14 | -0.13 | -0.83 | 2.874 | 0.658 | 24.01 | 25.2 |
| 3.7 | 7.49 | 7.72 | 7.70 | 0.26 | 0.09 | -2.37 | 4.27 | 4.52 | 4.18 | -0.07 | -0.02 | -1.43 | 2.865 | 0.754 | 28.28 | 25.5 |
| 3.8 | 6.81 | 7.44 | 7.47 | 0.22 | 0.06 | -1.96 | 4.62 | 4.70 | 4.47 | -0.14 | 0.00 | -1.90 | 2.812 | 0.817 | 31.47 | 25.4 |
| 3.9 | 6.38 | 7.42 | 7.44 | 0.31 | -0.01 | -1.63 | 4.52 | 4.96 | 4.68 | -0.10 | 0.09 | -2.08 | 2.792 | 0.845 | 33.40 | 25.5 |
| 4.0 | 6.28 | 7.15 | 7.31 | 0.31 | -0.17 | -1.21 | 4.61 | 5.40 | 5.10 | 0.01 | -0.05 | -2.25 | 2.781 | 0.905 | 36.69 | 26.0 |
| 4.1 | 5.93 | 6.79 | 7.05 | 0.28 | -0.07 | -0.77 | 4.82 | 5.45 | 5.29 | 0.12 | -0.21 | -2.12 | 2.736 | 0.948 | 39.40 | 26.1 |
| 4.2 | 5.60 | 6.85 | 7.07 | 0.14 | 0.08 | -0.62 | 4.69 | 5.52 | 5.53 | 0.27 | -0.25 | -1.83 | 2.727 | 0.962 | 40.96 | 26.2 |
| 4.3 | 5.64 | 6.94 | 6.99 | -0.10 | 0.21 | -0.83 | 4.64 | 6.13 | 6.14 | 0.15 | -0.11 | -1.77 | 2.752 | 1.025 | 44.65 | 26.9 |
| 4.4 | 5.48 | 6.33 | 6.42 | -0.03 | 0.11 | -0.84 | 4.85 | 6.86 | 6.69 | 0.01 | -0.06 | -2.16 | 2.712 | 1.131 | 50.42 | 27.5 |
| 4.5 | 5.44 | 5.48 | 5.88 | -0.11 | 0.22 | -0.39 | 4.90 | 6.98 | 6.90 | -0.02 | -0.15 | -2.48 | 2.646 | 1.183 | 53.96 | 27.5 |
| 4.6 | 5.20 | 4.95 | 5.29 | -0.02 | 0.39 | 0.12 | 5.23 | 6.81 | 7.17 | -0.18 | 0.02 | -2.50 | 2.584 | 1.239 | 57.76 | 27.9 |
| 4.7 | 4.92 | 4.60 | 4.57 | 0.16 | 0.35 | 0.70 | 5.19 | 6.66 | 7.09 | -0.20 | 0.31 | -2.34 | 2.507 | 1.259 | 59.97 | 27.8 |
| 4.8 | 4.75 | 4.39 | 4.06 | 0.29 | 0.12 | 1.14 | 5.34 | 6.52 | 6.81 | 0.01 | 0.48 | -1.83 | 2.452 | 1.270 | 61.77 | 27.8 |
| 4.9 | 4.49 | 4.22 | 3.93 | 0.14 | -0.21 | 1.19 | 5.30 | 6.54 | 6.44 | 0.18 | 0.47 | -1.25 | 2.410 | 1.264 | 62.76 | 27.5 |
| 5.0 | 4.46 | 4.01 | 3.92 | -0.02 | -0.43 | 1.12 | 5.35 | 6.63 | 6.53 | 0.16 | 0.21 | -0.95 | 2.404 | 1.284 | 65.05 | 27.7 |
| 5.1 | 4.24 | 3.63 | 3.63 | -0.12 | -0.36 | 1.10 | 5.63 | 6.76 | 6.61 | 0.02 | -0.12 | -0.57 | 2.371 | 1.336 | 69.08 | 28.2 |
| 5.2 | 3.85 | 3.08 | 3.28 | 0.00 | -0.08 | 0.84 | 5.65 | 6.70 | 6.66 | -0.16 | -0.21 | -0.25 | 2.302 | 1.377 | 72.55 | 28.2 |
| 5.3 | 3.64 | 2.76 | 2.95 | 0.23 | 0.07 | 0.60 | 5.64 | 6.28 | 6.62 | -0.06 | -0.04 | -0.21 | 2.240 | 1.379 | 74.10 | 27.9 |
| 5.4 | 3.34 | 2.77 | 2.43 | 0.18 | -0.01 | 0.61 | 5.62 | 6.20 | 6.56 | 0.17 | 0.10 | -0.10 | 2.191 | 1.398 | 76.53 | 27.9 |
| 5.5 | 3.19 | 2.39 | 2.16 | 0.02 | -0.08 | 0.43 | 5.58 | 6.17 | 6.08 | 0.21 | 0.14 | 0.15 | 2.129 | 1.396 | 77.83 | 27.6 |
| 5.6 | 2.82 | 2.18 | 2.20 | -0.05 | -0.24 | 0.23 | 5.70 | 5.89 | 5.99 | 0.15 | 0.13 | 0.29 | 2.089 | 1.402 | 79.59 | 27.5 |
| 5.7 | 2.39 | 2.09 | 1.84 | -0.11 | -0.30 | -0.14 | 5.33 | 5.69 | 6.08 | 0.15 | -0.03 | 0.47 | 2.023 | 1.409 | 81.43 | 27.3 |
| 5.8 | 2.50 | 1.96 | 1.33 | -0.18 | -0.29 | -0.63 | 4.98 | 5.60 | 5.62 | 0.05 | -0.17 | 0.28 | 1.958 | 1.379 | 81.06 | 26.7 |
| 5.9 | 2.65 | 1.77 | 1.44 | -0.15 | -0.12 | -0.69 | 5.11 | 5.45 | 5.11 | 0.00 | -0.27 | -0.13 | 1.940 | 1.346 | 80.47 | 26.1 |
| 6.0 | 2.39 | 1.64 | 1.57 | -0.18 | -0.06 | -0.56 | 5.29 | 5.25 | 5.04 | -0.04 | -0.17 | -0.18 | 1.921 | 1.352 | 82.20 | 26.1 |
| 6.1 | 2.05 | 1.44 | 1.38 | -0.11 | -0.04 | -0.73 | 5.20 | 5.03 | 5.00 | -0.14 | -0.23 | -0.08 | 1.864 | 1.361 | 84.17 | 26.2 |
| 6.2 | 1.87 | 1.43 | 1.25 | -0.06 | 0.11 | -0.97 | 5.02 | 4.59 | 4.62 | -0.08 | -0.16 | -0.33 | 1.802 | 1.316 | 82.71 | 25.4 |
| 6.3 | 1.68 | 1.66 | 1.39 | -0.07 | 0.08 | -0.95 | 4.83 | 4.36 | 4.33 | -0.11 | 0.00 | -0.60 | 1.782 | 1.264 | 80.71 | 24.2 |
| 6.4 | 1.72 | 1.87 | 1.61 | -0.04 | -0.08 | -0.85 | 4.55 | 4.30 | 4.17 | -0.07 | 0.09 | -0.80 | 1.789 | 1.212 | 78.60 | 22.9 |
| 6.5 | 1.85 | 2.08 | 1.82 | -0.11 | -0.26 | -0.70 | 4.55 | 4.38 | 4.25 | -0.07 | -0.06 | -0.89 | 1.832 | 1.200 | 79.06 | 22.6 |
| 6.6 | 1.76 | 2.04 | 1.80 | -0.16 | -0.21 | -0.61 | 4.66 | 4.56 | 4.31 | -0.15 | -0.25 | -0.93 | 1.836 | 1.228 | 82.12 | 23.1 |
| 6.7 | 1.63 | 2.00 | 1.87 | -0.10 | -0.11 | -0.48 | 4.69 | 4.54 | 4.33 | -0.30 | -0.35 | -0.96 | 1.831 | 1.234 | 83.77 | 23.0 |
| 6.8 | 1.36 | 2.07 | 1.90 | 0.04 | 0.03 | -0.38 | 4.69 | 4.67 | 4.49 | -0.33 | -0.40 | -0.86 | 1.833 | 1.259 | 86.75 | 23.6 |
| 6.9 | 1.15 | 1.86 | 1.73 | 0.12 | 0.19 | -0.42 | 4.47 | 4.91 | 4.70 | -0.31 | -0.34 | -0.77 | 1.807 | 1.298 | 90.78 | 24.4 |
| 7.0 | 1.10 | 1.55 | 1.39 | 0.23 | 0.25 | -0.53 | 4.30 | 4.83 | 4.66 | -0.29 | -0.25 | -0.71 | 1.752 | 1.311 | 93.04 | 24.7 |
| 7.1 | 1.00 | 1.45 | 1.22 | 0.35 | 0.29 | -0.70 | 4.14 | 4.71 | 4.47 | -0.14 | -0.13 | -0.81 | 1.707 | 1.301 | 93.62 | 24.6 |
| 7.2 | 0.99 | 1.28 | 1.15 | 0.24 | 0.19 | -0.72 | 3.96 | 4.57 | 4.24 | 0.01 | -0.09 | -0.99 | 1.665 | 1.278 | 93.25 | 24.0 |
| 7.3 | 1.00 | 1.30 | 1.24 | 0.18 | 0.26 | -0.70 | 3.72 | 4.33 | 4.06 | -0.04 | -0.13 | -1.15 | 1.641 | 1.230 | 90.98 | 22.8 |
| 7.4 | 1.30 | 1.43 | 1.35 | 0.18 | 0.29 | -0.56 | 3.64 | 4.22 | 3.99 | -0.08 | -0.04 | -1.25 | 1.665 | 1.187 | 89.04 | 21.6 |
| 7.5 | 1.35 | 1.61 | 1.47 | 0.33 | 0.33 | -0.57 | 3.82 | 4.26 | 4.01 | -0.10 | 0.01 | -1.23 | 1.699 | 1.186 | 90.15 | 21.7 |
| 7.6 | 1.31 | 1.70 | 1.55 | 0.39 | 0.32 | -0.60 | 3.92 | 4.46 | 4.13 | 0.13 | 0.15 | -1.42 | 1.725 | 1.208 | 93.07 | 22.3 |
| 7.7 | 1.17 | 1.56 | 1.51 | 0.27 | 0.24 | -0.43 | 3.98 | 4.68 | 4.26 | 0.24 | 0.24 | -1.61 | 1.725 | 1.248 | 97.43 | 22.8 |
| 7.8 | 1.06 | 1.36 | 1.42 | 0.15 | 0.09 | -0.32 | 3.99 | 4.71 | 4.35 | 0.34 | 0.31 | -1.57 | 1.704 | 1.276 | 100.88 | 23.2 |
| 7.9 | 0.90 | 1.31 | 1.35 | -0.08 | -0.04 | -0.34 | 3.95 | 4.67 | 4.37 | 0.26 | 0.21 | -1.78 | 1.684 | 1.285 | 102.92 | 23.3 |
| 8.0 | 0.79 | 1.29 | 1.32 | -0.04 | -0.04 | -0.01 | 3.82 | 4.79 | 4.48 | 0.07 | 0.14 | -2.02 | 1.680 | 1.300 | 105.40 | 23.3 |
| 8.1 | 0.79 | 1.13 | 1.18 | 0.04 | -0.06 | 0.37 | 3.75 | 4.94 | 4.61 | 0.12 | 0.11 | -1.93 | 1.671 | 1.326 | 108.88 | 23.9 |
| 8.2 | 0.70 | 0.93 | 1.01 | -0.03 | -0.05 | 0.53 | 3.73 | 5.03 | 4.70 | 0.14 | 0.05 | -1.78 | 1.651 | 1.359 | 112.93 | 24.7 |
| 8.3 | 0.66 | 0.69 | 0.75 | -0.05 | 0.02 | 0.66 | 3.59 | 5.15 | 4.79 | 0.04 | 0.06 | -1.70 | 1.622 | 1.390 | 116.92 | 25.4 |
| 8.4 | 0.70 | 0.29 | 0.44 | 0.04 | -0.01 | 0.84 | 3.54 | 5.15 | 4.70 | 0.06 | 0.12 | -1.61 | 1.576 | 1.416 | 120.54 | 26.0 |
| 8.5 | 0.76 | -0.04 | 0.35 | -0.01 | -0.07 | 0.98 | 3.52 | 4.91 | 4.51 | 0.09 | 0.09 | -1.42 | 1.530 | 1.410 | 121.44 | 26.1 |
| 8.6 | 0.81 | -0.08 | 0.28 | 0.01 | -0.06 | 0.99 | 3.69 | 4.72 | 4.55 | 0.08 | 0.07 | -1.25 | 1.528 | 1.413 | 123.18 | 26.5 |
| 8.7 | 0.57 | -0.25 | 0.05 | -0.01 | -0.10 | 1.06 | 3.87 | 4.69 | 4.55 | 0.11 | 0.05 | -1.21 | 1.498 | 1.458 | 128.53 | 27.7 |
| 8.8 | 0.27 | -0.40 | -0.14 | -0.04 | -0.07 | 1.21 | 3.81 | 4.54 | 4.41 | 0.08 | 0.01 | -1.00 | 1.443 | 1.473 | 131.40 | 28.6 |
| 8.9 | 0.09 | -0.56 | -0.24 | -0.02 | -0.06 | 1.14 | 3.61 | 4.49 | 4.37 | 0.08 | 0.04 | -0.70 | 1.401 | 1.484 | 133.85 | 29.4 |
| 9.0 | 0.03 | -0.79 | -0.48 | -0.02 | -0.10 | 0.91 | 3.47 | 4.33 | 4.33 | 0.10 | 0.03 | -0.62 | 1.351 | 1.497 | 136.53 | 30.0 |
| 9.1 | -0.05 | -1.00 | -0.78 | -0.08 | -0.09 | 0.90 | 3.33 | 4.15 | 4.21 | 0.17 | 0.01 | -0.75 | 1.291 | 1.509 | 139.18 | 30.7 |
| 9.2 | -0.07 | -1.17 | -1.06 | -0.22 | -0.13 | 1.02 | 3.21 | 3.82 | 3.88 | 0.10 | 0.02 | -0.65 | 1.215 | 1.498 | 139.64 | 31.3 |
| 9.3 | -0.10 | -1.14 | -1.10 | -0.23 | -0.18 | 0.98 | 3.10 | 3.52 | 3.42 | -0.06 | -0.05 | -0.50 | 1.153 | 1.453 | 136.94 | 31.3 |
| 9.4 | -0.07 | -1.09 | -0.90 | -0.11 | -0.14 | 0.89 | 2.99 | 3.37 | 3.19 | -0.15 | -0.16 | -0.49 | 1.134 | 1.404 | 133.78 | 30.2 |
| 9.5 | -0.01 | -1.09 | -0.81 | -0.02 | -0.05 | 0.97 | 3.00 | 3.22 | 3.14 | -0.11 | -0.20 | -0.51 | 1.129 | 1.383 | 133.12 | 29.5 |
| 9.6 | -0.09 | -1.09 | -0.80 | -0.02 | 0.03 | 1.06 | 3.11 | 3.12 | 3.14 | -0.08 | -0.19 | -0.34 | 1.125 | 1.388 | 135.10 | 30.1 |
| 9.7 | -0.35 | -1.12 | -0.87 | 0.04 | 0.14 | 1.03 | 3.10 | 3.01 | 3.12 | -0.09 | -0.14 | -0.14 | 1.093 | 1.406 | 138.23 | 31.5 |
| 9.8 | -0.54 | -1.16 | -1.04 | 0.04 | 0.11 | 0.92 | 2.87 | 2.92 | 3.09 | 0.03 | 0.01 | 0.08 | 1.045 | 1.417 | 140.72 | 33.0 |
| 9.9 | -0.59 | -1.29 | -1.24 | -0.06 | 0.02 | 0.66 | 2.67 | 2.80 | 2.90 | -0.01 | -0.02 | 0.22 | 0.984 | 1.417 | 142.14 | 34.2 |
| 10.0 | -0.63 | -1.39 | -1.38 | -0.04 | 0.05 | 0.37 | 2.50 | 2.59 | 2.66 | -0.05 | -0.02 | 0.21 | 0.918 | 1.406 | 142.52 | 35.3 |
| 10.1 | -0.64 | -1.47 | -1.46 | -0.01 | -0.01 | 0.12 | 2.30 | 2.29 | 2.29 | -0.08 | -0.01 | 0.04 | 0.836 | 1.373 | 140.59 | 36.4 |
| 10.2 | -0.60 | -1.37 | -1.34 | 0.03 | 0.01 | 0.05 | 2.15 | 1.96 | 1.96 | -0.05 | -0.07 | -0.23 | 0.775 | 1.306 | 134.97 | 36.5 |
| 10.3 | -0.58 | -1.19 | -1.18 | 0.01 | 0.05 | 0.12 | 2.02 | 1.77 | 1.76 | -0.05 | -0.07 | -0.41 | 0.745 | 1.241 | 129.56 | 35.8 |
| 10.4 | -0.55 | -1.07 | -1.06 | 0.02 | 0.07 | 0.23 | 1.85 | 1.64 | 1.58 | -0.06 | -0.05 | -0.51 | 0.714 | 1.185 | 124.94 | 35.1 |
| 10.5 | -0.43 | -0.93 | -0.89 | 0.05 | 0.09 | 0.32 | 1.71 | 1.51 | 1.42 | -0.07 | -0.03 | -0.55 | 0.696 | 1.109 | 118.05 | 32.9 |
| 10.6 | -0.33 | -0.79 | -0.70 | 0.09 | 0.09 | 0.41 | 1.70 | 1.47 | 1.36 | -0.04 | 0.00 | -0.56 | 0.714 | 1.056 | 113.46 | 29.6 |
| 10.7 | -0.34 | -0.73 | -0.59 | 0.09 | 0.08 | 0.48 | 1.65 | 1.39 | 1.32 | 0.01 | 0.03 | -0.53 | 0.709 | 1.026 | 111.32 | 28.1 |
| 10.8 | -0.32 | -0.61 | -0.47 | 0.06 | 0.05 | 0.52 | 1.56 | 1.31 | 1.27 | 0.04 | 0.04 | -0.50 | 0.703 | 0.981 | 107.43 | 26.2 |
| 10.9 | -0.29 | -0.51 | -0.37 | 0.03 | 0.03 | 0.57 | 1.46 | 1.27 | 1.27 | 0.04 | 0.04 | -0.46 | 0.707 | 0.945 | 104.35 | 24.5 |
| 11.0 | -0.24 | -0.43 | -0.32 | 0.01 | 0.03 | 0.56 | 1.35 | 1.21 | 1.25 | 0.03 | 0.01 | -0.39 | 0.701 | 0.907 | 101.17 | 23.5 |
| 11.1 | -0.16 | -0.31 | -0.25 | 0.01 | 0.04 | 0.52 | 1.26 | 1.18 | 1.22 | 0.01 | 0.03 | -0.41 | 0.707 | 0.862 | 97.02 | 21.7 |
| 11.2 | -0.08 | -0.23 | -0.20 | 0.03 | 0.02 | 0.58 | 1.19 | 1.22 | 1.21 | 0.00 | 0.03 | -0.45 | 0.723 | 0.833 | 94.55 | 20.0 |
| 11.3 | 0.00 | -0.24 | -0.18 | 0.03 | 0.03 | 0.67 | 1.12 | 1.20 | 1.17 | 0.02 | 0.02 | -0.41 | 0.718 | 0.810 | 92.80 | 19.6 |
| 11.4 | 0.12 | -0.20 | -0.13 | 0.02 | 0.04 | 0.70 | 1.07 | 1.13 | 1.07 | 0.01 | 0.05 | -0.32 | 0.715 | 0.763 | 88.16 | 18.8 |
| 11.5 | 0.21 | -0.12 | 0.00 | 0.04 | 0.00 | 0.67 | 1.08 | 1.07 | 1.00 | 0.02 | 0.07 | -0.25 | 0.734 | 0.714 | 83.18 | 17.4 |
| 11.6 | 0.27 | -0.02 | 0.15 | 0.03 | -0.03 | 0.64 | 1.07 | 1.07 | 1.03 | 0.03 | 0.06 | -0.22 | 0.773 | 0.683 | 80.26 | 15.7 |
| 11.7 | 0.36 | 0.01 | 0.18 | 0.03 | -0.06 | 0.63 | 1.06 | 1.06 | 1.10 | 0.04 | 0.02 | -0.19 | 0.797 | 0.673 | 79.79 | 15.1 |
| 11.8 | 0.41 | 0.08 | 0.20 | 0.01 | -0.04 | 0.61 | 1.10 | 1.02 | 1.10 | 0.05 | -0.02 | -0.16 | 0.814 | 0.658 | 78.65 | 14.4 |
| 11.9 | 0.42 | 0.16 | 0.24 | 0.00 | -0.01 | 0.58 | 1.08 | 1.03 | 1.11 | 0.04 | -0.02 | -0.14 | 0.831 | 0.646 | 77.86 | 13.6 |
| 12.0 | 0.49 | 0.20 | 0.25 | -0.01 | 0.01 | 0.55 | 1.05 | 1.04 | 1.12 | 0.05 | -0.01 | -0.14 | 0.847 | 0.634 | 77.07 | 12.8 |
| 12.1 | 0.57 | 0.23 | 0.25 | -0.03 | 0.00 | 0.55 | 1.09 | 1.04 | 1.09 | 0.03 | 0.01 | -0.14 | 0.859 | 0.625 | 76.64 | 12.5 |
| 12.5 | 0.59 | 0.38 | 0.44 | -0.03 | 0.03 | 0.54 | 1.21 | 1.09 | 1.10 | -0.01 | -0.03 | -0.12 | 0.921 | 0.615 | 77.86 | 11.2 |
| 13.0 | 0.62 | 0.52 | 0.57 | -0.01 | 0.01 | 0.52 | 1.14 | 1.03 | 1.05 | 0.02 | -0.03 | -0.05 | 0.944 | 0.567 | 74.71 | 9.7 |
| 13.5 | 0.81 | 0.64 | 0.65 | 0.00 | 0.01 | 0.44 | 1.17 | 1.10 | 1.14 | -0.02 | 0.01 | 0.03 | 1.009 | 0.565 | 77.25 | 8.5 |
| 14.0 | 0.86 | 0.67 | 0.69 | 0.00 | 0.01 | 0.43 | 1.27 | 1.19 | 1.16 | 0.00 | -0.01 | 0.08 | 1.039 | 0.582 | 82.54 | 8.6 |
| 14.5 | 0.75 | 0.63 | 0.69 | -0.01 | -0.03 | 0.40 | 1.30 | 1.11 | 1.15 | 0.00 | 0.01 | 0.06 | 1.016 | 0.585 | 86.01 | 8.7 |
| 15.0 | 0.75 | 0.70 | 0.68 | 0.02 | 0.06 | 0.35 | 1.21 | 1.18 | 1.20 | 0.02 | -0.03 | 0.09 | 1.025 | 0.584 | 88.78 | 8.4 |
| 15.5 | 0.80 | 0.66 | 0.68 | 0.01 | 0.01 | 0.36 | 1.22 | 1.20 | 1.25 | 0.05 | 0.00 | 0.16 | 1.032 | 0.593 | 93.11 | 8.6 |
| 16.0 | 0.71 | 0.58 | 0.61 | -0.02 | -0.01 | 0.28 | 1.28 | 1.21 | 1.22 | 0.01 | 0.02 | 0.16 | 1.005 | 0.615 | 99.71 | 9.2 |
| 16.5 | 0.75 | 0.57 | 0.52 | -0.01 | 0.01 | 0.21 | 1.26 | 1.16 | 1.11 | 0.00 | -0.01 | 0.17 | 0.984 | 0.597 | 99.90 | 8.8 |
| 17.0 | 0.68 | 0.57 | 0.62 | 0.00 | 0.02 | 0.20 | 1.33 | 1.13 | 1.14 | 0.03 | 0.01 | 0.19 | 0.994 | 0.605 | 104.19 | 8.7 |
| 17.5 | 0.64 | 0.54 | 0.60 | -0.02 | 0.00 | 0.12 | 1.22 | 1.09 | 1.14 | -0.03 | -0.01 | 0.15 | 0.972 | 0.592 | 105.08 | 8.4 |
| 18.0 | 0.57 | 0.53 | 0.54 | 0.00 | -0.01 | 0.11 | 1.13 | 1.06 | 1.07 | -0.01 | 0.00 | 0.13 | 0.939 | 0.579 | 105.62 | 8.4 |
| 18.5 | 0.59 | 0.60 | 0.54 | 0.00 | 0.02 | 0.12 | 1.11 | 1.05 | 1.05 | 0.00 | -0.02 | 0.07 | 0.947 | 0.565 | 105.96 | 8.0 |
| 19.0 | 0.59 | 0.58 | 0.58 | 0.02 | 0.00 | 0.18 | 1.05 | 1.04 | 1.01 | -0.02 | -0.01 | 0.08 | 0.942 | 0.549 | 105.77 | 7.7 |
| 19.5 | 0.57 | 0.54 | 0.60 | 0.02 | 0.03 | 0.18 | 1.10 | 0.98 | 1.02 | -0.01 | 0.03 | 0.15 | 0.935 | 0.553 | 109.27 | 8.0 |
| 20.0 | 0.53 | 0.59 | 0.57 | 0.01 | 0.02 | 0.12 | 1.00 | 1.04 | 1.01 | 0.00 | 0.00 | 0.15 | 0.930 | 0.547 | 110.98 | 7.7 |
| 20.5 | 0.56 | 0.56 | 0.60 | 0.01 | 0.00 | 0.10 | 0.98 | 1.00 | 1.02 | -0.02 | 0.02 | 0.12 | 0.930 | 0.537 | 111.60 | 7.4 |
| 21.0 | 0.60 | 0.59 | 0.63 | 0.05 | 0.04 | 0.11 | 1.01 | 1.01 | 1.08 | 0.01 | 0.00 | 0.17 | 0.951 | 0.545 | 115.91 | 7.4 |
| 21.5 | 0.64 | 0.60 | 0.58 | 0.02 | 0.04 | 0.03 | 1.09 | 1.16 | 1.20 | 0.01 | 0.03 | 0.28 | 0.977 | 0.588 | 128.18 | 8.1 |
| 22.0 | 0.49 | 0.35 | 0.38 | 0.01 | 0.02 | 0.04 | 1.17 | 1.21 | 1.29 | 0.04 | 0.02 | 0.15 | 0.920 | 0.665 | 148.23 | 10.9 |
| 22.5 | 0.35 | 0.21 | 0.21 | -0.02 | -0.01 | -0.07 | 1.15 | 1.12 | 1.16 | 0.03 | 0.04 | 0.15 | 0.845 | 0.676 | 154.21 | 12.5 |
| 23.0 | 0.32 | 0.16 | 0.15 | -0.03 | -0.01 | -0.10 | 1.09 | 1.03 | 1.08 | 0.01 | 0.02 | 0.14 | 0.803 | 0.662 | 154.27 | 13.0 |
| 23.5 | 0.23 | 0.14 | 0.12 | -0.02 | 0.00 | -0.09 | 1.09 | 0.92 | 0.94 | 0.01 | 0.05 | 0.07 | 0.762 | 0.644 | 153.49 | 13.5 |
| 24.0 | 0.06 | 0.12 | 0.08 | 0.00 | -0.05 | -0.06 | 0.99 | 0.86 | 0.89 | 0.01 | -0.02 | 0.01 | 0.707 | 0.645 | 156.81 | 15.1 |

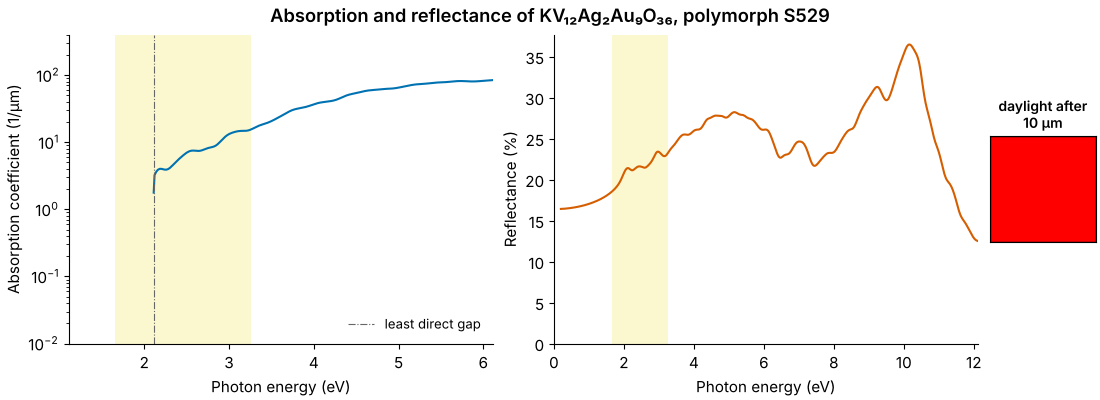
The absorption coefficient of the mean permittivity (left), and the reflectance face on as a mean over polarisations, smoothed by 0.05 eV (middle), moved up by 0.70 eV to HSE06's gap. Yellow marks the visible range. The square is the colour of daylight after 10 µm of the crystal, with no loss to reflection.

Daylight that has passed 10 µm of the crystal has the CIELAB coordinates L* 55, a* 83, b* 94, which is red. With no shift it has L* 0, a* 0, b* 0, which is black. Daylight and the eye are the CIE's standards, D65 and the observer of 1931.

These are the most prominent peaks of the mean ε₂ between bands below 12 eV, after smoothing by 0.1 eV. The shares are those of the transitions within 0.25 eV of each, by the shells on which they start and end.

| Energy (eV) | ε₂ | Largest shares |
| --- | --- | --- |
| 4.62 | 6.32 | Au d → V d 32%, O p → V d 24% and Ag d → V d 9% |

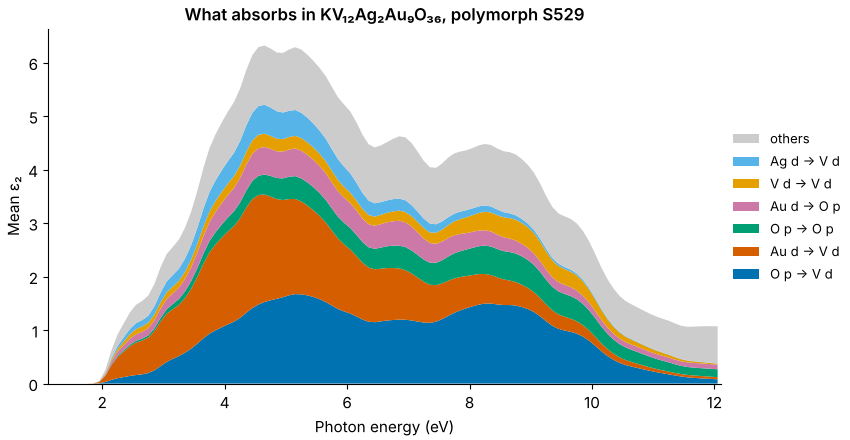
The mean ε₂, moved up by 0.70 eV to HSE06's gap, smoothed by 0.1 eV and split by the shells on which its transitions start and end. The shares are those at the coarser mesh's points, by the states' weights in the atoms' spheres.

#### Energy loss and films

A fast electron loses energy in proportion to −Im(1/ε), which peaks at a plasmon, where ε₁ passes through zero. A peak at which ε₁ stays far from zero comes from transitions between bands, and the main plasmon can lie above the range shown. Local fields, which are left out, move such peaks, and transitions above 30 eV count here only by their static part. The curve is highest near the end of its range, and isn't reliable there, since local fields can damp such a rise strongly and the calculated bands are running out.

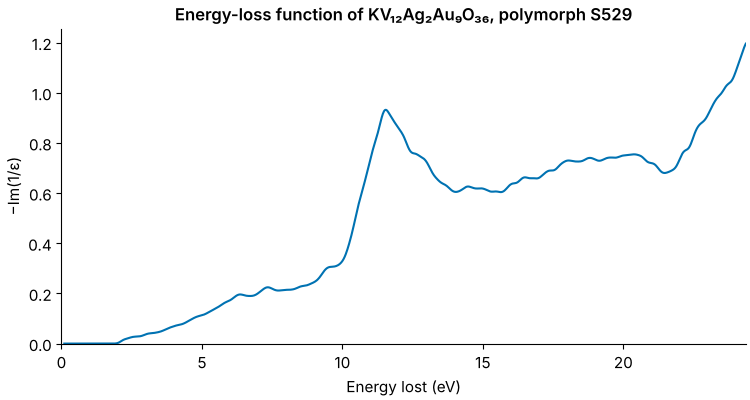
The loss function of the mean permittivity, as fast electrons would see it at small angles, moved up by 0.70 eV to HSE06's gap, smoothed by 0.1 eV.

| Peak (eV) | −Im(1/ε) | ε₁ there | ε₂ there |
| --- | --- | --- | --- |
| 11.54 | 0.93 | 0.07 | 1.04 |

A free-standing film of thickness d passes the share |(1 − r²) e^(iδ) / (1 − r² e^(2iδ))|² of the light, with r = (√ε − 1)/(√ε + 1) and δ = 2π √ε d/λ. The table gives it in %, for the mean permittivity.

| Wavelength (nm) | 50 nm | 200 nm | 1000 nm |
| --- | --- | --- | --- |
| 193 | 1.7 | 0.0 | 0.0 |
| 248 | 2.7 | 0.0 | 0.0 |
| 355 | 23.6 | 1.0 | 0.0 |
| 405 | 28.5 | 3.6 | 0.0 |
| 486 | 33.5 | 14.0 | 0.0 |
| 589 | 40.9 | 65.2 | 26.9 |
| 656 | 47.5 | 46.7 | 94.5 |
| 1064 | 69.5 | 93.1 | 50.6 |
| 1550 | 82.5 | 54.1 | 93.2 |
| 2500 | 92.4 | 54.8 | 91.7 |

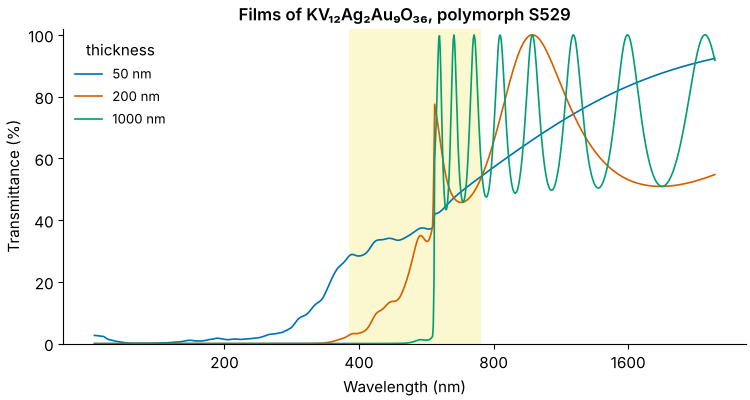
The transmittance of free-standing films of fine grains, with their interference fringes, moved up by 0.70 eV to HSE06's gap. Yellow marks the visible range.

#### Refractive index

Under the gap the principal indices are the roots of the tensor's eigenvalues, and the birefringence is the greatest less the least. The lattice's part, which lowers the index in the infrared, is left out.

| Wavelength (nm) | Least | Middle | Greatest | Mean | Birefringence |
| --- | --- | --- | --- | --- | --- |
| 656 | 2.480 | 2.544 | 2.771 | 2.598 | 0.291 |
| 1064 | 2.314 | 2.354 | 2.607 | 2.425 | 0.293 |
| 1550 | 2.280 | 2.320 | 2.570 | 2.390 | 0.290 |
| 2500 | 2.263 | 2.303 | 2.551 | 2.372 | 0.288 |
| 5000 | 2.255 | 2.296 | 2.543 | 2.365 | 0.287 |

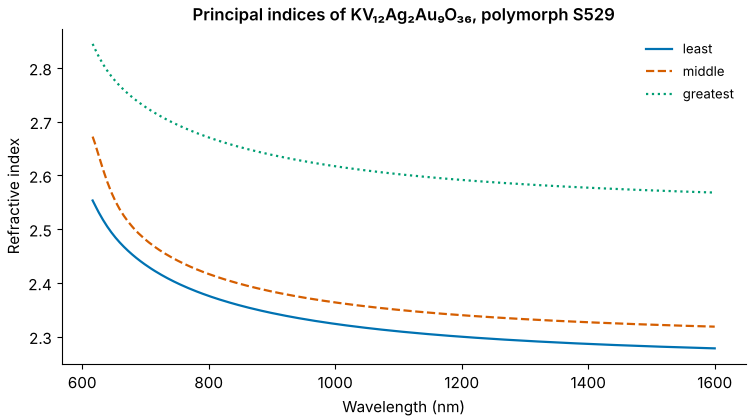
The three principal refractive indices where the crystal doesn't absorb by direct transitions, moved up by 0.70 eV to HSE06's gap. The lattice's part is left out.

Up to 1.58 eV the mean permittivity fits Sellmeier's form n² = 3.7078 + 1.8886 λ²/(λ² − 0.15570), with λ in µm, and misses by 6.6e-04 as a root mean square. From it come the group index, n − λ dn/dλ, and the dispersion of the group velocity, λ³/(2πc²) d²n/dλ². The lattice's part, which turns the dispersion negative in the infrared, is left out.

| Wavelength (nm) | Index | Group index | Dispersion (fs²/mm) |
| --- | --- | --- | --- |
| 1064 | 2.428 | 2.572 | 970 |
| 1550 | 2.393 | 2.452 | 522 |
| 2500 | 2.376 | 2.397 | 285 |

#### Excitons

The gap is indirect, so this is the exciton between the two band edges, and not the one that light makes directly. The band structure's run gave the edges' curvatures along x, y and z, as inverse masses in units of the free electron's: 0.115, -0.058, 0.283 for holes and 0.052, 0.210, 0.184 for electrons. Their means are 0.113 and 0.149, so the reduced mass is μ = 1/(0.113 + 0.149) = 3.817. With the electronic permittivity ε = 5.60, the hydrogen model binds an exciton by 13.606 eV × μ/ε² = 1659 meV, at a radius of 0.529 Å × ε/μ = 0.8 Å. That radius is under 8 Å, the least at which the model is trusted here, so the number only says that the exciton is tightly bound.

#### As a solar absorber

A film of thickness d with a mirror behind it absorbs the share 1 − exp(−2αd) of each energy in the standard spectrum AM1.5G (ASTM G173, 1000 W/m²), which gives its short-circuit current J. Its dark current is taken as the emission of a perfect absorber with its gap of 2.1097 eV, without spin–orbit coupling, at 300 K: J₀ = 2πq (kT)³ (x² + 2x + 2) exp(−x)/(h³c²) = 6.76e-30 mA/cm², with q the electron's charge and x the gap over kT. So a weak edge lowers the current, and isn't allowed to raise the open-circuit voltage, V = kT ln(J/J₀ + 1)/q. The efficiency is the greatest power on the diode's curve, J × V × the fill factor, over the sunlight's. All the sunlight above the gap would give 12.3 mA/cm² and 20.5%, which is Shockley and Queisser's limit. Defects, reflection and transport are left out.

| Thickness (nm) | J (mA/cm²) | Share of the light above the gap (%) | V (V) | Fill factor | Efficiency (%) |
| --- | --- | --- | --- | --- | --- |
| 50 | 6.16 | 50 | 1.783 | 0.925 | 10.2 |
| 100 | 8.86 | 72 | 1.793 | 0.925 | 14.7 |
| 200 | 11.02 | 90 | 1.798 | 0.926 | 18.3 |
| 500 | 12.15 | 99 | 1.801 | 0.926 | 20.2 |
| 1000 | 12.25 | 100 | 1.801 | 0.926 | 20.4 |
| 2000 | 12.25 | 100 | 1.801 | 0.926 | 20.4 |
| 5000 | 12.25 | 100 | 1.801 | 0.926 | 20.4 |

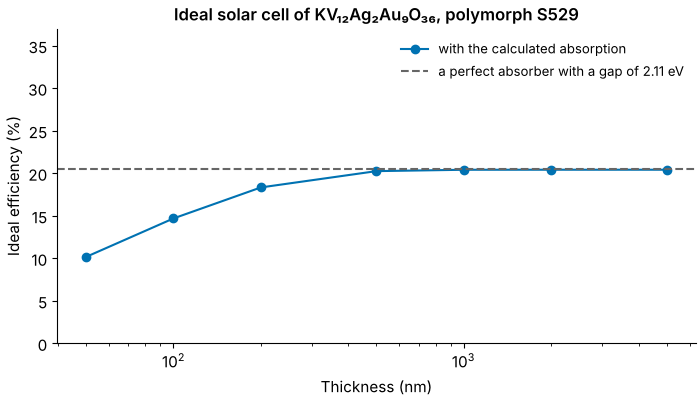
An ideal solar cell's efficiency against the film's thickness, with two passes of the light and a perfect absorber's dark current.

#### Error bars

Each value was found again from the coarser mesh's spectrum, and with the gap raised by its own error bar. Its error bar is the root of the sum of the two changes' squares. That covers the sampling of the Brillouin zone alone. The last column has each value with r²SCAN+rVV10's own gap, and so shows how much it hangs on the functional. Neither covers excitons, local fields or the lattice's motion.

|  | Finer mesh | Coarser mesh | Gap raised by its error bar | ± | With no shift |
| --- | --- | --- | --- | --- | --- |
| Mean electronic permittivity after the shift | 5.596 | 5.603 | 5.585 | 0.013 | 6.310 |
| Least principal permittivity | 5.075 | 5.110 | 5.065 | 0.037 | 5.717 |
| Greatest principal permittivity | 6.451 | 6.389 | 6.438 | 0.064 | 7.299 |
| Mean index at 1064 nm | 2.4250 | 2.4273 | 2.4220 | 0.0038 | 2.6594 |
| Birefringence at 1064 nm without local fields | 0.2928 | 0.2689 | 0.2924 | 0.0239 | 0.3061 |
| Energy at which absorption first reaches 1 per µm (eV) | 2.111 | 2.111 | 2.126 | 0.015 | 1.409 |
| Absorption 0.5 eV above the least direct gap (1/µm) | 7.45 | 10.64 | 7.49 | 3.19 | 5.33 |
| Absorption 1 eV above the least direct gap (1/µm) | 14.63 | 14.57 | 14.69 | 0.09 | 11.14 |
| Ideal solar efficiency of a 500 nm film (%) | 20.25 | 20.03 | 19.95 | 0.37 | 32.44 |
| Ideal solar efficiency of a 2 µm film (%) | 20.42 | 20.42 | 20.17 | 0.24 | 33.28 |
| Solar limit of a perfect absorber with the same gap (%) | 20.49 | 20.49 | 20.22 | 0.27 | 33.32 |
| Reflectance at 589 nm (%) | 21.44 | 21.24 | 21.45 | 0.21 | 22.87 |

The error bar of HSE06's gaps is the 0.0130 eV between its two meshes, and covers the mesh alone.

#### Limits

The shift rests on HSE06. Another hybrid can give another gap, which the error bars don't cover.

The exciton's radius is too small for the hydrogen model, so its binding is only a rough size.

Local fields differ between the axes, so they can change the birefringence by far more than its error bar here. A self-consistent response to a field includes them, and this spectrum doesn't.

Gaussians at a few k-points give the absorption just above the edge as separate bumps, and what they spill under the least direct gap is cut from ε₂ but kept in ε₁. So the onset and any thin film's efficiency are rough.





Further known sources of error: the limited number of empty bands.
